# Simulated properties of NaZn6Cu6Ag5I24, polymorph S1238

The nominal charges in NaZn6Cu6Ag5I24 are Na +1, Zn +2, Cu +1, Ag +1 and I -1. A structure search gave the polymorphs and their orderings their names. “The learned potential” is the interatomic potential of that search. These logs supplement a report on the compound, whose other calculations supply the inputs that aren't derived here.

S1238, an ordered state, as relaxed in r²SCAN+rVV10 with no U, in fractional coordinates:
P1; a 11.424, b 11.559, c 11.569, α 111.2, β 96.5, γ 97.9
Na 0.777 0.166 0.189
Zn 0.532 0.741 0.100
Zn 0.464 0.243 0.889
Zn 0.201 0.409 0.439
Zn 0.134 0.920 0.217
Zn 0.862 0.070 0.765
Zn 0.791 0.599 0.562
Cu 0.242 0.247 0.141
Cu 0.754 0.735 0.841
Cu 0.899 0.922 0.482
Cu 0.428 0.409 0.179
Cu 0.560 0.586 0.815
Cu 0.093 0.073 0.512
Ag 0.399 0.939 0.976
Ag 0.048 0.600 0.317
Ag 0.282 0.739 0.351
Ag 0.716 0.263 0.660
Ag 0.949 0.410 0.693
I 0.554 0.988 0.205
I 0.435 0.003 0.774
I 0.623 0.333 0.097
I 0.366 0.663 0.896
I 0.271 0.332 0.967
I 0.724 0.659 0.022
I 0.796 0.982 0.929
I 0.174 0.003 0.041
I 0.222 0.654 0.543
I 0.102 0.673 0.117
I 0.290 0.004 0.428
I 0.040 0.330 0.227
I 0.935 0.994 0.297
I 0.391 0.327 0.356
I 0.487 0.656 0.277
I 0.835 0.675 0.381
I 0.896 0.319 0.880
I 0.766 0.349 0.464
I 0.957 0.673 0.765
I 0.701 0.995 0.556
I 0.592 0.664 0.633
I 0.058 0.994 0.690
I 0.151 0.320 0.610
I 0.503 0.340 0.718
Na has 6 I at 3.05–3.32 Å; Zn has 4 I at 2.56–2.68 Å; Cu has 4 I at 2.58–2.76 Å; Ag has 4 I at 2.75–2.99 Å.
By those neighbours, no two Na share an anion; no two Zn share an anion; the Cu polyhedra share edges with one another and form isolated groups; the Ag polyhedra share edges with one another and form isolated groups. All the bonds between cations and anions together form a three-dimensional network.

A calculation below may use another cell or other axes, or relax the structure again.

## Thermal expansion and heat capacity of polymorph S1238

The phonons here are calculated in the learned interatomic potential that was used for the structure search.

A harmonic crystal doesn't expand. A real one does because its frequencies change with strain, so that straining it can lower the phonons' free energy at the cost of some elastic energy. Two routes are taken. The first expands to first order about the static structure, which gives every direction. The second finds the least of the free energy over several volumes, which also gives the bulk modulus against temperature, but it keeps the static shape of the cell at each volume. Neither includes the change of frequency that the phonons' own amplitudes bring.

### Polymorph S1238

The structure (P1, 42 atoms) was taken from DFT and relaxed again in the learned potential, since phonons need a structure at rest in the forces that are used. Its volume went from 33.072 to 32.834 Å³ per atom, a change of −0.7%, and the furthest that an atom moved within the cell was 0.090 Å. The conventional cell is then a = 11.434, b = 11.532 and c = 11.497 Å, with α = 111.1°, β = 97.4° and γ = 97.1°.

The force constants come from moving each of the 42 atoms of the primitive cell by ±0.02 Å along three axes, in a supercell of 210 atoms whose shortest repeat is 19.0 Å. On a mesh of 8×8×8 wave vectors, which avoids Γ, the frequencies reach 6.20 THz and average 2.79 THz. The lowest is 0.09 THz, so none is imaginary.

The mesh's modes are spread as follows, per atom of the crystal. Each mode is divided among the elements by their shares of its kinetic energy.

| Frequency (THz) | All | Na | Cu | Zn | Ag | I |
| --- | --- | --- | --- | --- | --- | --- |
| 0.00 to 0.21 | 0.0020 | 0.0000 | 0.0002 | 0.0002 | 0.0003 | 0.0014 |
| 0.21 to 0.41 | 0.0164 | 0.0001 | 0.0014 | 0.0014 | 0.0024 | 0.0111 |
| 0.41 to 0.62 | 0.0772 | 0.0002 | 0.0051 | 0.0051 | 0.0204 | 0.0463 |
| 0.62 to 0.83 | 0.1671 | 0.0007 | 0.0117 | 0.0096 | 0.0480 | 0.0971 |
| 0.83 to 1.03 | 0.2054 | 0.0012 | 0.0226 | 0.0147 | 0.0334 | 0.1335 |
| 1.03 to 1.24 | 0.1840 | 0.0014 | 0.0192 | 0.0163 | 0.0221 | 0.1250 |
| 1.24 to 1.45 | 0.2069 | 0.0014 | 0.0291 | 0.0213 | 0.0232 | 0.1319 |
| 1.45 to 1.65 | 0.1903 | 0.0011 | 0.0256 | 0.0226 | 0.0181 | 0.1229 |
| 1.65 to 1.86 | 0.1433 | 0.0008 | 0.0150 | 0.0173 | 0.0151 | 0.0951 |
| 1.86 to 2.07 | 0.1505 | 0.0008 | 0.0171 | 0.0148 | 0.0176 | 0.1001 |
| 2.07 to 2.28 | 0.0166 | 0.0001 | 0.0020 | 0.0016 | 0.0016 | 0.0112 |
| 2.28 to 2.48 | 0.0927 | 0.0003 | 0.0115 | 0.0036 | 0.0121 | 0.0653 |
| 2.48 to 2.69 | 0.0714 | 0.0002 | 0.0094 | 0.0019 | 0.0171 | 0.0428 |
| 2.69 to 2.90 | 0.0593 | 0.0002 | 0.0088 | 0.0015 | 0.0082 | 0.0407 |
| 2.90 to 3.10 | 0.0835 | 0.0002 | 0.0136 | 0.0022 | 0.0139 | 0.0536 |
| 3.10 to 3.31 | 0.1017 | 0.0019 | 0.0341 | 0.0028 | 0.0060 | 0.0569 |
| 3.31 to 3.52 | 0.1357 | 0.0030 | 0.0297 | 0.0025 | 0.0123 | 0.0882 |
| 3.52 to 3.72 | 0.1158 | 0.0064 | 0.0186 | 0.0013 | 0.0158 | 0.0736 |
| 3.72 to 3.93 | 0.1468 | 0.0074 | 0.0237 | 0.0021 | 0.0214 | 0.0920 |
| 3.93 to 4.14 | 0.1430 | 0.0064 | 0.0296 | 0.0021 | 0.0223 | 0.0826 |
| 4.14 to 4.34 | 0.0951 | 0.0151 | 0.0098 | 0.0017 | 0.0207 | 0.0479 |
| 4.34 to 4.55 | 0.0714 | 0.0006 | 0.0297 | 0.0099 | 0.0015 | 0.0298 |
| 4.55 to 4.76 | 0.0714 | 0.0004 | 0.0313 | 0.0116 | 0.0005 | 0.0276 |
| 4.76 to 4.96 | 0.0922 | 0.0015 | 0.0168 | 0.0414 | 0.0007 | 0.0318 |
| 4.96 to 5.17 | 0.0657 | 0.0114 | 0.0057 | 0.0282 | 0.0006 | 0.0197 |
| 5.17 to 5.38 | 0.0565 | 0.0074 | 0.0023 | 0.0301 | 0.0004 | 0.0162 |
| 5.38 to 5.58 | 0.0924 | 0.0004 | 0.0021 | 0.0608 | 0.0008 | 0.0282 |
| 5.58 to 5.79 | 0.0743 | 0.0003 | 0.0020 | 0.0500 | 0.0004 | 0.0216 |
| 5.79 to 6.00 | 0.0476 | 0.0002 | 0.0004 | 0.0331 | 0.0002 | 0.0138 |
| 6.00 to 6.20 | 0.0238 | 0.0001 | 0.0002 | 0.0170 | 0.0000 | 0.0065 |

#### Heat capacity and entropy

With x = hν/kT, a mode adds k·x²eˣ/(eˣ − 1)² to the heat capacity, k[x/(eˣ − 1) − ln(1 − e⁻ˣ)] to the entropy, and hν/2 + kT ln(1 − e⁻ˣ) to the free energy. These are averaged over the mesh, and given per atom. The mean square frequency is 10.39 THz², which corresponds to a Debye temperature of (h/k)·√(5⟨ν²⟩/3) = 200 K.

| T (K) | Free energy (meV) | Energy (meV) | Entropy (k) | Cv (k) | Cv (J/(g K)) |
| --- | --- | --- | --- | --- | --- |
| 0 | 17.33 | 17.33 | 0.0000 | 0.0000 | 0.0000 |
| 30 | 16.62 | 18.60 | 0.7646 | 1.1313 | 0.0902 |
| 40 | 15.80 | 19.73 | 1.1386 | 1.4757 | 0.1176 |
| 50 | 14.67 | 21.13 | 1.4997 | 1.7614 | 0.1404 |
| 75 | 10.53 | 25.50 | 2.3155 | 2.2477 | 0.1791 |
| 100 | 4.78 | 30.66 | 3.0024 | 2.5145 | 0.2004 |
| 125 | −2.33 | 36.25 | 3.5813 | 2.6666 | 0.2125 |
| 150 | −10.59 | 42.10 | 4.0763 | 2.7589 | 0.2199 |
| 200 | −29.97 | 54.23 | 4.8855 | 2.8585 | 0.2278 |
| 250 | −52.45 | 66.67 | 5.5292 | 2.9076 | 0.2317 |
| 300 | −77.46 | 79.26 | 6.0620 | 2.9351 | 0.2339 |
| 350 | −104.58 | 91.94 | 6.5158 | 2.9520 | 0.2353 |
| 400 | −133.52 | 104.69 | 6.9107 | 2.9630 | 0.2362 |
| 450 | −164.06 | 117.47 | 7.2602 | 2.9707 | 0.2368 |
| 500 | −196.03 | 130.28 | 7.5735 | 2.9762 | 0.2372 |
| 600 | −263.71 | 155.96 | 8.1168 | 2.9834 | 0.2378 |
| 700 | −335.69 | 181.69 | 8.5771 | 2.9878 | 0.2381 |
| 800 | −411.36 | 207.45 | 8.9762 | 2.9906 | 0.2383 |
| 900 | −490.26 | 233.23 | 9.3286 | 2.9925 | 0.2385 |
| 1000 | −572.03 | 259.03 | 9.6440 | 2.9939 | 0.2386 |

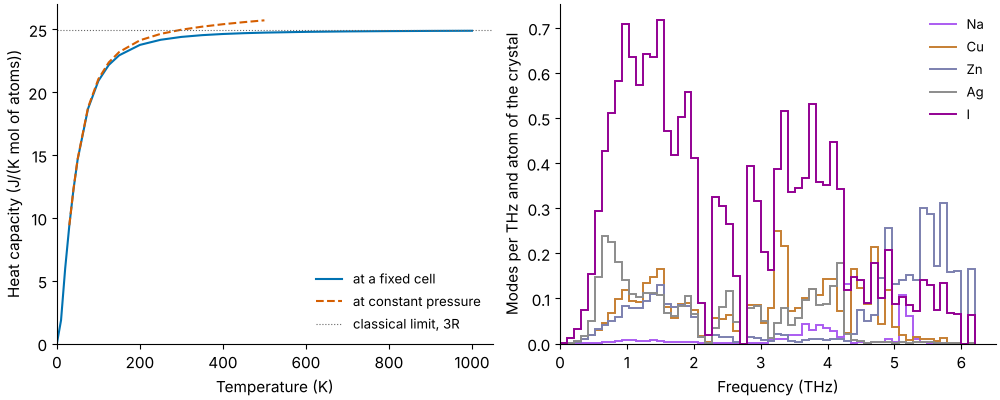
The lattice's heat capacity in S1238 (left), and the density of the phonons from which it comes, divided among the elements by their shares of each mode's kinetic energy (right). The curve at constant pressure ends before the strain from warming passes 1.7% in the mean or 3% in one direction.

#### Stiffness

The cell was strained by ±0.6% in each of the six Voigt directions, with shears as engineering strains, and its atoms were relaxed each time. x, y and z are the Cartesian axes in which the conventional cell's unit vectors are a = (−1.000, 0.000, 0.000), b = (0.124, 0.378, −0.917), c = (0.129, −0.992, 0.000). Stresses are in GPa, and positive in tension.

| Strain | xx | yy | zz | yz | xz | xy | Energy (meV/atom) | Largest shift (Å) |
| --- | --- | --- | --- | --- | --- | --- | --- | --- |
| +xx | 0.140 | 0.067 | 0.061 | −0.003 | −0.014 | −0.026 | 0.089 | 0.024 |
| −xx | −0.148 | −0.071 | −0.065 | 0.003 | 0.015 | 0.027 | 0.092 | 0.027 |
| +yy | 0.067 | 0.164 | 0.064 | −0.020 | 0.011 | −0.018 | 0.104 | 0.017 |
| −yy | −0.070 | −0.181 | −0.067 | 0.020 | −0.011 | 0.016 | 0.111 | 0.016 |
| +zz | 0.061 | 0.064 | 0.180 | −0.021 | 0.002 | −0.007 | 0.114 | 0.018 |
| −zz | −0.066 | −0.068 | −0.191 | 0.020 | −0.004 | 0.006 | 0.118 | 0.019 |
| +yz | −0.003 | −0.020 | −0.021 | 0.048 | −0.003 | 0.012 | 0.031 | 0.010 |
| −yz | 0.003 | 0.020 | 0.020 | −0.048 | 0.003 | −0.012 | 0.031 | 0.010 |
| +xz | −0.014 | 0.011 | 0.003 | −0.003 | 0.031 | 0.004 | 0.021 | 0.009 |
| −xz | 0.014 | −0.011 | −0.004 | 0.003 | −0.031 | −0.004 | 0.020 | 0.009 |
| +xy | −0.027 | −0.017 | −0.007 | 0.012 | 0.004 | 0.051 | 0.033 | 0.012 |
| −xy | 0.026 | 0.017 | 0.007 | −0.012 | −0.004 | −0.051 | 0.033 | 0.012 |

Each column of the stiffness is the difference between two such stresses over 0.012. So C₁₁ = (0.140 − (−0.148))/0.012 = 24.0 GPa. Making the matrix symmetric and giving it the relaxed structure's symmetry changes no entry by more than 0.1 GPa.

| C (GPa) | xx | yy | zz | yz | xz | xy |
| --- | --- | --- | --- | --- | --- | --- |
| xx | 24.0 | 11.4 | 10.6 | −0.5 | −2.4 | −4.4 |
| yy | 11.4 | 28.7 | 10.9 | −3.3 | 1.8 | −2.8 |
| zz | 10.6 | 10.9 | 30.9 | −3.4 | 0.5 | −1.1 |
| yz | −0.5 | −3.3 | −3.4 | 8.0 | −0.5 | 2.0 |
| xz | −2.4 | 1.8 | 0.5 | −0.5 | 5.1 | 0.7 |
| xy | −4.4 | −2.8 | −1.1 | 2.0 | 0.7 | 8.5 |

Its least eigenvalue is 4.2 GPa, so it resists every strain. Its inverse is the compliance S, and one over the sum of S's upper left nine entries is the static bulk modulus under even pressure, 15.1 GPa.

#### Grüneisen parameters

The force constants were calculated again in each of the twelve strained cells. A mode with eigenvector e and angular frequency ω then has γᵢ = −⟨e|∂D/∂εᵢ|e⟩/(2ω²) = −∂ln ω/∂εᵢ, where D is the dynamical matrix, and its volume parameter is the mean of γ along x, y and z. The optical modes at Γ are these. Modes within 0.005 THz share their mean. No separate long-range electric term is added to the phonons, so the splitting of longitudinal from transverse optical modes is missing at Γ and rough near it.

| Mode | THz | Mostly | γ xx | γ yy | γ zz | γ volume |
| --- | --- | --- | --- | --- | --- | --- |
| 4 | 0.59 | Ag 48% | −1.13 | 0.14 | 0.81 | −0.06 |
| 5 | 0.63 | I 56% | −0.61 | 0.44 | 0.50 | 0.11 |
| 6 | 0.69 | I 52% | 0.86 | 1.13 | −0.91 | 0.36 |
| 7 | 0.72 | I 57% | 0.80 | 0.70 | 0.14 | 0.54 |
| 8 | 0.72 | I 63% | 0.80 | 0.70 | 0.14 | 0.54 |
| 9 | 0.76 | I 56% | 0.00 | 0.11 | 0.29 | 0.13 |
| 10 | 0.77 | I 59% | 0.57 | 1.06 | 1.72 | 1.12 |
| 11 | 0.79 | I 53% | 0.56 | 1.16 | 0.80 | 0.84 |
| 12 | 0.84 | I 60% | 1.30 | 0.92 | 0.42 | 0.88 |
| 13 | 0.87 | I 69% | 1.32 | 1.02 | 0.04 | 0.79 |
| 14 | 0.89 | I 58% | 0.86 | 0.85 | 0.73 | 0.82 |
| 15 | 0.89 | I 71% | 0.86 | 0.85 | 0.73 | 0.82 |
| 16 | 0.94 | I 68% | 1.34 | 1.72 | 1.04 | 1.37 |
| 17 | 0.96 | I 72% | 1.76 | 1.71 | 1.20 | 1.56 |
| 18 | 0.99 | I 68% | 2.56 | 0.82 | 1.00 | 1.46 |
| 19 | 1.01 | I 72% | 0.89 | 1.20 | 1.16 | 1.08 |
| 20 | 1.06 | I 63% | 1.12 | 1.10 | 1.37 | 1.20 |
| 21 | 1.07 | I 58% | 2.26 | 0.56 | 0.30 | 1.04 |
| 22 | 1.09 | I 63% | 1.02 | 0.76 | 2.16 | 1.31 |
| 23 | 1.12 | I 70% | 0.59 | 0.90 | 1.65 | 1.05 |
| 24 | 1.14 | I 66% | 1.37 | 1.31 | 1.17 | 1.28 |
| 25 | 1.18 | I 67% | 0.56 | 0.97 | 0.59 | 0.71 |
| 26 | 1.19 | I 66% | 0.51 | 0.17 | 0.49 | 0.39 |
| 27 | 1.21 | I 63% | 1.62 | 0.35 | 0.49 | 0.82 |
| 28 | 1.25 | I 62% | 0.67 | 0.36 | 0.08 | 0.37 |
| 29 | 1.28 | I 68% | 0.88 | 0.34 | 0.35 | 0.52 |
| 30 | 1.28 | I 67% | 0.88 | 0.34 | 0.35 | 0.52 |
| 31 | 1.31 | I 63% | 0.56 | 0.71 | 0.17 | 0.48 |
| 32 | 1.32 | I 68% | 1.23 | 0.99 | 0.54 | 0.92 |
| 33 | 1.37 | I 65% | 0.81 | 0.56 | 0.14 | 0.50 |
| 34 | 1.38 | I 63% | 1.04 | 0.53 | 0.53 | 0.70 |
| 35 | 1.42 | I 59% | 0.39 | 0.85 | 0.05 | 0.43 |
| 36 | 1.43 | I 66% | 0.77 | 0.87 | 0.18 | 0.60 |
| 37 | 1.46 | I 62% | 0.36 | −0.14 | 0.11 | 0.11 |
| 38 | 1.50 | I 64% | 0.57 | 0.79 | 0.74 | 0.70 |
| 39 | 1.50 | I 59% | 0.57 | 0.79 | 0.74 | 0.70 |
| 40 | 1.51 | I 64% | 1.53 | 0.21 | 1.15 | 0.96 |
| 41 | 1.54 | I 66% | 0.64 | 0.16 | 1.02 | 0.61 |
| 42 | 1.57 | I 65% | 0.96 | 0.09 | 0.98 | 0.67 |
| 43 | 1.62 | I 73% | 1.09 | 0.77 | 0.87 | 0.91 |
| 44 | 1.66 | I 67% | 2.04 | 0.34 | 1.96 | 1.45 |
| 45 | 1.68 | I 67% | 0.96 | 0.50 | 0.88 | 0.78 |
| 46 | 1.72 | I 66% | 0.36 | 0.59 | 0.91 | 0.62 |
| 47 | 1.79 | I 66% | 1.41 | 0.74 | 1.22 | 1.12 |
| 48 | 1.81 | I 66% | 1.28 | 0.72 | 1.32 | 1.10 |
| 49 | 1.83 | I 62% | 0.20 | 0.92 | 1.12 | 0.75 |
| 50 | 1.86 | I 64% | 0.75 | 1.03 | 0.71 | 0.83 |
| 51 | 1.90 | I 65% | 1.09 | 0.13 | 1.47 | 0.90 |
| 52 | 1.91 | I 71% | 0.77 | 0.88 | 0.66 | 0.77 |
| 53 | 1.94 | I 69% | 0.61 | 0.89 | 1.26 | 0.92 |
| 54 | 1.97 | I 65% | 1.36 | 0.55 | 1.25 | 1.05 |
| 55 | 1.99 | I 67% | 1.09 | 0.51 | 1.31 | 0.97 |
| 56 | 2.01 | I 67% | 1.57 | 0.84 | 1.33 | 1.25 |
| 57 | 2.11 | I 66% | 0.67 | 0.90 | 1.03 | 0.87 |
| 58 | 2.30 | I 78% | 0.67 | 1.33 | 0.85 | 0.95 |
| 59 | 2.37 | I 74% | 0.71 | 1.17 | 0.77 | 0.88 |
| 60 | 2.40 | I 58% | 1.61 | 1.50 | 1.73 | 1.62 |
| 61 | 2.46 | I 69% | 1.06 | 1.19 | 0.96 | 1.07 |
| 62 | 2.49 | I 59% | 1.00 | 1.56 | 1.59 | 1.38 |
| 63 | 2.51 | I 58% | 1.76 | 1.61 | 1.73 | 1.70 |
| 64 | 2.61 | I 65% | 1.04 | 1.49 | 1.73 | 1.42 |
| 65 | 2.80 | I 56% | 1.58 | 0.98 | 1.44 | 1.34 |
| 66 | 2.82 | I 82% | 1.47 | 1.21 | 0.99 | 1.22 |
| 67 | 2.89 | I 71% | 1.65 | 1.28 | 1.64 | 1.52 |
| 68 | 2.93 | I 60% | 1.82 | 1.17 | 1.52 | 1.50 |
| 69 | 2.95 | I 60% | 1.20 | 1.17 | 1.36 | 1.24 |
| 70 | 3.10 | I 66% | 1.41 | 1.05 | 1.42 | 1.29 |
| 71 | 3.16 | I 66% | 0.69 | 0.97 | 1.05 | 0.91 |
| 72 | 3.20 | I 58% | 1.24 | 1.25 | 1.48 | 1.32 |
| 73 | 3.23 | I 48% | 0.82 | 1.29 | 0.80 | 0.97 |
| 74 | 3.31 | I 49% | 1.23 | 1.12 | 1.08 | 1.14 |
| 75 | 3.32 | I 62% | 1.10 | 1.06 | 1.30 | 1.15 |
| 76 | 3.34 | I 61% | 1.33 | 0.98 | 1.04 | 1.11 |
| 77 | 3.37 | I 63% | 1.36 | 0.97 | 1.33 | 1.22 |
| 78 | 3.41 | I 70% | 1.37 | 0.96 | 1.19 | 1.17 |
| 79 | 3.45 | I 66% | 1.54 | 0.99 | 1.17 | 1.23 |
| 80 | 3.53 | I 79% | 0.86 | 1.12 | 1.26 | 1.08 |
| 81 | 3.55 | I 68% | 1.08 | 0.81 | 1.15 | 1.01 |
| 82 | 3.60 | I 57% | 1.46 | 1.31 | 1.01 | 1.26 |
| 83 | 3.63 | I 63% | 1.70 | 0.97 | 1.21 | 1.29 |
| 84 | 3.65 | I 67% | 1.46 | 1.03 | 0.97 | 1.15 |
| 85 | 3.68 | I 51% | 1.68 | 0.99 | 1.20 | 1.29 |
| 86 | 3.71 | I 52% | 1.61 | 0.84 | 1.19 | 1.21 |
| 87 | 3.77 | I 65% | 1.10 | 0.96 | 0.96 | 1.01 |
| 88 | 3.80 | I 64% | 1.39 | 1.27 | 1.38 | 1.35 |
| 89 | 3.82 | I 87% | 0.68 | 0.77 | 0.75 | 0.73 |
| 90 | 3.83 | I 46% | 1.16 | 0.91 | 1.20 | 1.09 |
| 91 | 3.90 | I 69% | 1.17 | 0.74 | 1.24 | 1.05 |
| 92 | 3.95 | I 51% | 1.38 | 1.17 | 1.27 | 1.28 |
| 93 | 3.96 | I 57% | 1.33 | 0.83 | 1.24 | 1.14 |
| 94 | 4.02 | I 57% | 1.15 | 1.04 | 1.29 | 1.16 |
| 95 | 4.06 | I 68% | 1.19 | 0.98 | 1.22 | 1.13 |
| 96 | 4.07 | I 58% | 1.15 | 0.71 | 1.20 | 1.02 |
| 97 | 4.11 | I 53% | 1.16 | 0.95 | 1.25 | 1.12 |
| 98 | 4.17 | I 57% | 1.04 | 0.96 | 1.51 | 1.17 |
| 99 | 4.19 | I 56% | 1.22 | 0.76 | 1.68 | 1.22 |
| 100 | 4.24 | I 54% | 1.44 | 0.87 | 1.14 | 1.15 |
| 101 | 4.28 | Na 55% | 3.13 | 0.66 | 2.19 | 1.99 |
| 102 | 4.36 | I 45% | 0.85 | 1.22 | 1.13 | 1.07 |
| 103 | 4.43 | Cu 52% | 0.68 | 1.04 | 1.01 | 0.91 |
| 104 | 4.48 | I 40% | 0.57 | 0.89 | 0.79 | 0.75 |
| 105 | 4.62 | I 39% | 0.84 | 0.88 | 1.02 | 0.91 |
| 106 | 4.66 | Cu 48% | 0.86 | 0.82 | 1.14 | 0.94 |
| 107 | 4.73 | Cu 48% | 0.78 | 0.89 | 1.02 | 0.90 |
| 108 | 4.81 | Zn 52% | 0.22 | 0.74 | 0.38 | 0.45 |
| 109 | 4.87 | I 34% | 0.51 | 0.65 | 0.87 | 0.68 |
| 110 | 4.90 | Zn 55% | 0.40 | 0.74 | 0.82 | 0.65 |
| 111 | 4.94 | Zn 43% | 0.30 | 0.62 | 0.57 | 0.50 |
| 112 | 5.00 | Zn 49% | 0.31 | 0.66 | 0.51 | 0.50 |
| 113 | 5.10 | Zn 57% | 0.14 | 0.51 | 0.43 | 0.36 |
| 114 | 5.15 | Na 68% | 0.74 | 2.75 | 2.53 | 2.01 |
| 115 | 5.24 | Zn 64% | 0.37 | 0.67 | 0.72 | 0.59 |
| 116 | 5.30 | Zn 57% | 0.20 | 0.62 | 0.43 | 0.42 |
| 117 | 5.40 | Zn 65% | 0.30 | 0.56 | 0.55 | 0.47 |
| 118 | 5.45 | Zn 67% | 0.48 | 0.53 | 0.41 | 0.47 |
| 119 | 5.49 | Zn 64% | 0.23 | 0.57 | 0.28 | 0.36 |
| 120 | 5.54 | Zn 67% | 0.40 | 0.64 | 0.44 | 0.49 |
| 121 | 5.59 | Zn 68% | 0.30 | 0.46 | 0.51 | 0.43 |
| 122 | 5.71 | Zn 67% | 0.36 | 0.58 | 0.46 | 0.47 |
| 123 | 5.74 | Zn 67% | 0.41 | 0.55 | 0.59 | 0.52 |
| 124 | 5.80 | Zn 68% | 0.32 | 0.59 | 0.43 | 0.45 |
| 125 | 5.92 | Zn 70% | 0.30 | 0.61 | 0.50 | 0.47 |
| 126 | 6.17 | Zn 71% | 0.18 | 0.37 | 0.52 | 0.36 |

Over the whole mesh, with the branches numbered by frequency at each wave vector:

| Branch | Range (THz) | Mean γ | Its standard deviation | Heat capacity at 300 K (k) | Mostly |
| --- | --- | --- | --- | --- | --- |
| 1 | 0.09 to 0.55 | 0.91 | 0.59 | 0.996 | I 65% |
| 2 | 0.11 to 0.59 | 1.28 | 0.64 | 1.000 | I 64% |
| 3 | 0.18 to 0.61 | 0.96 | 0.81 | 0.999 | I 59% |
| 4 | 0.52 to 0.66 | 0.94 | 0.59 | 0.999 | I 57% |
| 5 | 0.58 to 0.70 | 0.71 | 0.42 | 0.999 | I 55% |
| 6 | 0.62 to 0.71 | 0.77 | 0.39 | 0.999 | I 56% |
| 7 | 0.65 to 0.74 | 0.83 | 0.38 | 0.999 | I 58% |
| 8 | 0.68 to 0.76 | 0.79 | 0.43 | 0.999 | I 59% |
| 9 | 0.72 to 0.79 | 0.80 | 0.35 | 0.999 | I 59% |
| 10 | 0.75 to 0.81 | 0.92 | 0.25 | 0.999 | I 59% |
| 11 | 0.78 to 0.84 | 0.90 | 0.36 | 0.999 | I 61% |
| 12 | 0.80 to 0.87 | 0.93 | 0.28 | 0.999 | I 61% |
| 13 | 0.83 to 0.90 | 1.01 | 0.33 | 0.998 | I 63% |
| 14 | 0.86 to 0.93 | 1.07 | 0.31 | 0.998 | I 63% |
| 15 | 0.89 to 0.95 | 1.12 | 0.31 | 0.998 | I 64% |
| 16 | 0.92 to 0.96 | 1.16 | 0.27 | 0.998 | I 66% |
| 17 | 0.94 to 0.99 | 1.21 | 0.30 | 0.998 | I 67% |
| 18 | 0.95 to 1.01 | 1.23 | 0.26 | 0.998 | I 67% |
| 19 | 0.99 to 1.04 | 1.23 | 0.22 | 0.998 | I 68% |
| 20 | 1.00 to 1.06 | 1.16 | 0.22 | 0.998 | I 67% |
| 21 | 1.03 to 1.09 | 1.20 | 0.24 | 0.998 | I 69% |
| 22 | 1.05 to 1.12 | 1.15 | 0.23 | 0.997 | I 69% |
| 23 | 1.08 to 1.13 | 1.10 | 0.24 | 0.997 | I 69% |
| 24 | 1.10 to 1.19 | 1.08 | 0.21 | 0.997 | I 68% |
| 25 | 1.13 to 1.21 | 0.99 | 0.24 | 0.997 | I 68% |
| 26 | 1.14 to 1.24 | 0.95 | 0.22 | 0.997 | I 68% |
| 27 | 1.17 to 1.25 | 0.83 | 0.20 | 0.997 | I 67% |
| 28 | 1.20 to 1.27 | 0.77 | 0.19 | 0.997 | I 66% |
| 29 | 1.24 to 1.30 | 0.68 | 0.21 | 0.997 | I 66% |
| 30 | 1.27 to 1.34 | 0.59 | 0.18 | 0.996 | I 65% |
| 31 | 1.28 to 1.36 | 0.55 | 0.18 | 0.996 | I 63% |
| 32 | 1.30 to 1.38 | 0.51 | 0.18 | 0.996 | I 63% |
| 33 | 1.34 to 1.40 | 0.54 | 0.15 | 0.996 | I 63% |
| 34 | 1.36 to 1.42 | 0.51 | 0.19 | 0.996 | I 63% |
| 35 | 1.39 to 1.44 | 0.47 | 0.18 | 0.996 | I 62% |
| 36 | 1.41 to 1.46 | 0.50 | 0.17 | 0.996 | I 63% |
| 37 | 1.43 to 1.48 | 0.49 | 0.19 | 0.995 | I 63% |
| 38 | 1.45 to 1.50 | 0.46 | 0.19 | 0.995 | I 63% |
| 39 | 1.47 to 1.52 | 0.50 | 0.20 | 0.995 | I 63% |
| 40 | 1.49 to 1.54 | 0.57 | 0.20 | 0.995 | I 64% |
| 41 | 1.52 to 1.56 | 0.61 | 0.18 | 0.995 | I 65% |
| 42 | 1.54 to 1.59 | 0.63 | 0.19 | 0.995 | I 64% |
| 43 | 1.58 to 1.63 | 0.80 | 0.15 | 0.995 | I 66% |
| 44 | 1.61 to 1.66 | 0.82 | 0.15 | 0.994 | I 68% |
| 45 | 1.63 to 1.70 | 0.82 | 0.19 | 0.994 | I 67% |
| 46 | 1.68 to 1.74 | 0.91 | 0.17 | 0.994 | I 68% |
| 47 | 1.71 to 1.79 | 0.94 | 0.21 | 0.993 | I 66% |
| 48 | 1.75 to 1.81 | 0.91 | 0.17 | 0.993 | I 65% |
| 49 | 1.78 to 1.85 | 1.02 | 0.16 | 0.993 | I 65% |
| 50 | 1.82 to 1.87 | 0.86 | 0.17 | 0.993 | I 66% |
| 51 | 1.85 to 1.91 | 0.95 | 0.17 | 0.993 | I 67% |
| 52 | 1.87 to 1.92 | 0.97 | 0.15 | 0.992 | I 66% |
| 53 | 1.90 to 1.95 | 0.93 | 0.11 | 0.992 | I 66% |
| 54 | 1.93 to 1.99 | 0.88 | 0.16 | 0.992 | I 66% |
| 55 | 1.97 to 2.03 | 0.98 | 0.11 | 0.992 | I 67% |
| 56 | 2.00 to 2.06 | 0.98 | 0.13 | 0.991 | I 67% |
| 57 | 2.05 to 2.11 | 1.01 | 0.16 | 0.991 | I 66% |
| 58 | 2.26 to 2.33 | 0.87 | 0.04 | 0.989 | I 76% |
| 59 | 2.33 to 2.38 | 1.00 | 0.05 | 0.988 | I 73% |
| 60 | 2.38 to 2.42 | 1.32 | 0.12 | 0.988 | I 63% |
| 61 | 2.42 to 2.47 | 1.09 | 0.09 | 0.987 | I 70% |
| 62 | 2.48 to 2.51 | 1.58 | 0.09 | 0.987 | I 56% |
| 63 | 2.51 to 2.54 | 1.73 | 0.09 | 0.986 | I 59% |
| 64 | 2.61 to 2.62 | 1.41 | 0.02 | 0.986 | I 65% |
| 65 | 2.80 to 2.82 | 1.27 | 0.06 | 0.983 | I 75% |
| 66 | 2.82 to 2.88 | 1.28 | 0.08 | 0.983 | I 63% |
| 67 | 2.88 to 2.91 | 1.46 | 0.07 | 0.982 | I 66% |
| 68 | 2.92 to 2.95 | 1.41 | 0.05 | 0.982 | I 63% |
| 69 | 2.95 to 3.02 | 1.39 | 0.05 | 0.981 | I 62% |
| 70 | 3.07 to 3.10 | 1.27 | 0.04 | 0.980 | I 66% |
| 71 | 3.16 to 3.20 | 1.08 | 0.08 | 0.979 | I 61% |
| 72 | 3.20 to 3.23 | 1.05 | 0.10 | 0.978 | I 53% |
| 73 | 3.22 to 3.26 | 1.12 | 0.09 | 0.978 | I 57% |
| 74 | 3.27 to 3.31 | 1.14 | 0.07 | 0.977 | I 53% |
| 75 | 3.30 to 3.33 | 1.21 | 0.08 | 0.977 | I 54% |
| 76 | 3.33 to 3.37 | 1.15 | 0.08 | 0.976 | I 59% |
| 77 | 3.36 to 3.40 | 1.12 | 0.10 | 0.976 | I 66% |
| 78 | 3.39 to 3.42 | 1.14 | 0.04 | 0.976 | I 65% |
| 79 | 3.42 to 3.47 | 1.14 | 0.07 | 0.975 | I 70% |
| 80 | 3.46 to 3.53 | 1.11 | 0.06 | 0.974 | I 74% |
| 81 | 3.51 to 3.59 | 1.06 | 0.07 | 0.974 | I 71% |
| 82 | 3.57 to 3.61 | 1.15 | 0.07 | 0.973 | I 67% |
| 83 | 3.61 to 3.64 | 1.24 | 0.07 | 0.972 | I 62% |
| 84 | 3.64 to 3.70 | 1.32 | 0.08 | 0.972 | I 62% |
| 85 | 3.69 to 3.74 | 1.15 | 0.07 | 0.971 | I 56% |
| 86 | 3.71 to 3.77 | 1.08 | 0.09 | 0.971 | I 60% |
| 87 | 3.76 to 3.79 | 1.00 | 0.08 | 0.970 | I 68% |
| 88 | 3.78 to 3.82 | 1.01 | 0.14 | 0.970 | I 66% |
| 89 | 3.81 to 3.86 | 1.01 | 0.15 | 0.969 | I 65% |
| 90 | 3.84 to 3.90 | 1.11 | 0.09 | 0.969 | I 59% |
| 91 | 3.89 to 3.93 | 1.22 | 0.12 | 0.968 | I 59% |
| 92 | 3.93 to 3.97 | 1.21 | 0.10 | 0.967 | I 53% |
| 93 | 3.96 to 4.00 | 1.25 | 0.05 | 0.967 | I 58% |
| 94 | 4.00 to 4.05 | 1.18 | 0.06 | 0.966 | I 57% |
| 95 | 4.03 to 4.08 | 1.10 | 0.09 | 0.966 | I 60% |
| 96 | 4.07 to 4.10 | 1.10 | 0.06 | 0.965 | I 58% |
| 97 | 4.09 to 4.12 | 1.08 | 0.05 | 0.965 | I 60% |
| 98 | 4.14 to 4.18 | 1.19 | 0.03 | 0.964 | I 56% |
| 99 | 4.17 to 4.21 | 1.23 | 0.03 | 0.963 | I 56% |
| 100 | 4.22 to 4.26 | 1.03 | 0.05 | 0.963 | I 54% |
| 101 | 4.28 to 4.31 | 1.99 | 0.02 | 0.962 | Na 55% |
| 102 | 4.36 to 4.39 | 1.11 | 0.01 | 0.960 | Cu 46% |
| 103 | 4.43 to 4.47 | 0.92 | 0.01 | 0.959 | Cu 52% |
| 104 | 4.48 to 4.54 | 0.76 | 0.02 | 0.958 | I 40% |
| 105 | 4.61 to 4.62 | 0.94 | 0.02 | 0.956 | I 39% |
| 106 | 4.66 to 4.67 | 0.91 | 0.01 | 0.955 | Cu 48% |
| 107 | 4.71 to 4.73 | 0.86 | 0.02 | 0.954 | Cu 44% |
| 108 | 4.80 to 4.83 | 0.50 | 0.04 | 0.952 | Zn 49% |
| 109 | 4.85 to 4.88 | 0.57 | 0.06 | 0.951 | Zn 46% |
| 110 | 4.89 to 4.92 | 0.63 | 0.04 | 0.950 | Zn 36% |
| 111 | 4.92 to 4.97 | 0.55 | 0.04 | 0.949 | Zn 49% |
| 112 | 4.99 to 5.06 | 0.49 | 0.04 | 0.948 | Zn 50% |
| 113 | 5.08 to 5.16 | 0.52 | 0.20 | 0.946 | Zn 53% |
| 114 | 5.15 to 5.18 | 1.89 | 0.21 | 0.945 | Na 62% |
| 115 | 5.23 to 5.28 | 0.60 | 0.04 | 0.943 | Zn 62% |
| 116 | 5.30 to 5.33 | 0.38 | 0.06 | 0.942 | Zn 59% |
| 117 | 5.39 to 5.43 | 0.48 | 0.01 | 0.940 | Zn 65% |
| 118 | 5.42 to 5.47 | 0.45 | 0.02 | 0.939 | Zn 66% |
| 119 | 5.49 to 5.57 | 0.44 | 0.03 | 0.937 | Zn 66% |
| 120 | 5.53 to 5.60 | 0.45 | 0.03 | 0.937 | Zn 66% |
| 121 | 5.59 to 5.63 | 0.41 | 0.02 | 0.936 | Zn 67% |
| 122 | 5.69 to 5.75 | 0.49 | 0.02 | 0.933 | Zn 67% |
| 123 | 5.74 to 5.78 | 0.50 | 0.03 | 0.932 | Zn 68% |
| 124 | 5.80 to 5.88 | 0.43 | 0.02 | 0.930 | Zn 69% |
| 125 | 5.92 to 5.98 | 0.47 | 0.01 | 0.928 | Zn 70% |
| 126 | 6.17 to 6.20 | 0.35 | 0.00 | 0.922 | Zn 71% |

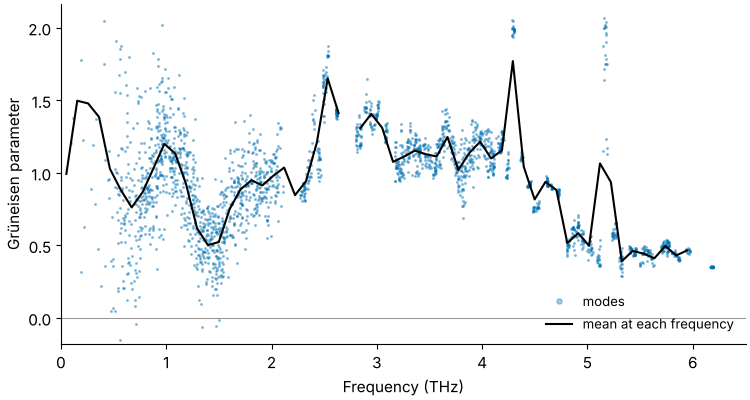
The volume Grüneisen parameters of 2,500 modes of S1238 picked at random from the mesh, of which 7 lie outside the plot. A positive one softens as the crystal swells. Modes with a negative one hold 0.2% of the heat capacity at 300 K.

#### Expansion to first order

Warming at a fixed cell builds up a thermal pressure, positive in compression, whose slope with temperature is Σ c·γᵢ/V over the modes, where c is a mode's heat capacity. Letting the cell yield turns that into α = S·Σ c·γ/V. At 300 K, Cv = 2.9351 k per atom and V = 32.834 Å³ per atom, so Cv/V = 1.2342 MPa/K.

| Direction | γ, weighted by heat capacity | Thermal pressure's slope (MPa/K) | α (10⁻⁶/K) |
| --- | --- | --- | --- |
| xx | 0.980 | 1.209 | 41.35 |
| yy | 0.891 | 1.099 | 17.15 |
| zz | 0.955 | 1.179 | 20.40 |
| yz | 0.025 | 0.031 | 17.11 |
| xz | 0.070 | 0.086 | 26.21 |
| xy | 0.030 | 0.037 | 27.85 |

The first three add up to a volume coefficient of 78.9×10⁻⁶/K, and the shears are engineering strains. The tensor's principal values are 9.6, 14.6, 54.7×10⁻⁶/K. Zero-point motion alone swells the static cell by 0.49% in volume. The heat capacity at constant pressure adds T·V·α·C·α, which is 0.0690 k per atom at 300 K.

| T (K) | γ = αBV/Cv | α along a (10⁻⁶/K) | along b | along c | α volume | Volume over the static one (%) | Cp (J/(K mol of atoms)) |
| --- | --- | --- | --- | --- | --- | --- | --- |
| 30 | 1.069 | 20.03 | 0.03 | 4.97 | 33.71 | 0.532 | 9.419 |
| 40 | 1.048 | 25.16 | 2.17 | 6.32 | 43.11 | 0.571 | 12.295 |
| 50 | 1.032 | 29.02 | 4.20 | 7.61 | 50.68 | 0.618 | 14.687 |
| 75 | 1.004 | 34.76 | 7.76 | 10.08 | 62.92 | 0.761 | 18.782 |
| 100 | 0.988 | 37.51 | 9.69 | 11.55 | 69.30 | 0.927 | 21.056 |
| 125 | 0.980 | 38.96 | 10.77 | 12.42 | 72.83 | 1.105 | 22.376 |
| 150 | 0.974 | 39.81 | 11.42 | 12.95 | 74.94 | 1.290 | 23.198 |
| 200 | 0.968 | 40.69 | 12.12 | 13.54 | 77.19 | 1.671 | 24.134 |
| 250 | 0.966 | 41.12 | 12.46 | 13.83 | 78.29 | 2.060 | 24.646 |
| 300 | 0.964 | 41.35 | 12.65 | 13.99 | 78.90 | 2.454 | 24.977 |
| 350 | 0.963 | 41.50 | 12.76 | 14.09 | 79.27 | 2.849 | 25.219 |
| 400 | 0.963 | 41.59 | 12.84 | 14.16 | 79.52 | 3.246 | 25.413 |
| 450 | 0.962 | 41.65 | 12.89 | 14.21 | 79.69 | 3.644 | 25.577 |
| 500 | 0.962 | 41.70 | 12.93 | 14.24 | 79.81 | 4.043 | 25.723 |

Under 30 K the mesh is too coarse for the few modes that count. By 600 K the strain from warming has passed 1.7% in the mean or 3% in one direction, and a theory of first order gives no value.

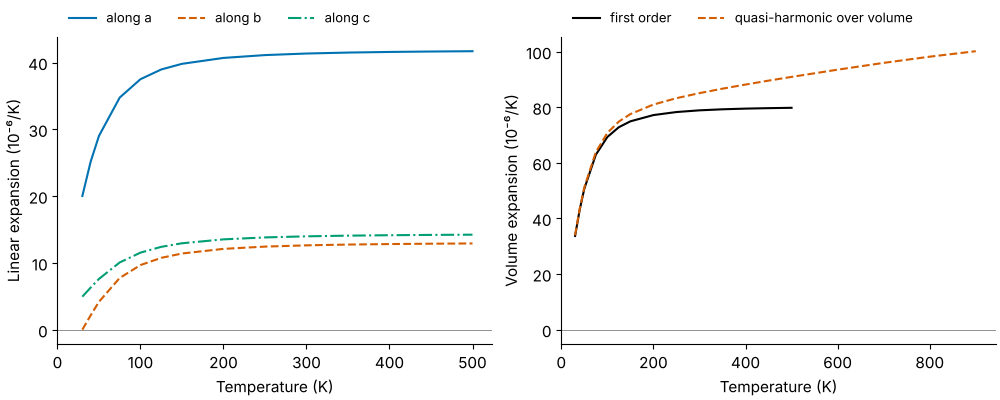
The coefficients of thermal expansion of S1238, along the conventional cell's axes to first order (left) and of its volume (right). The first-order curves end before the strain from warming passes 1.7% in the mean or 3% in one direction. The quasi-harmonic curve ends where its least free energy leaves the volumes in the fit, or at 1,000 K.

#### The quasi-harmonic approximation over volume

At each of these volumes the cell's shape and the atoms were relaxed in the static potential, and the phonons were calculated again. Energies are in meV per atom, the static one being measured from the static minimum.

| Change (%) | Volume (Å³/atom) | Static energy | Static pressure (GPa) | Lowest mode (THz) | Mean (THz) | Phonons' free energy at 0 K | 300 K | 600 K | 900 K | In the fit |
| --- | --- | --- | --- | --- | --- | --- | --- | --- | --- | --- |
| −3.5 | 31.685 | 2.11 | 0.620 | 0.10 | 2.888 | 17.91 | −74.66 | −258.20 | −482.02 | yes |
| −2.0 | 32.178 | 0.66 | 0.331 | 0.10 | 2.846 | 17.66 | −75.88 | −260.60 | −485.62 | yes |
| −1.0 | 32.506 | 0.16 | 0.158 | 0.10 | 2.819 | 17.49 | −76.68 | −262.17 | −487.95 | yes |
| 0.0 | 32.834 | 0.00 | 0.000 | 0.09 | 2.794 | 17.33 | −77.46 | −263.71 | −490.25 | yes |
| 1.0 | 33.163 | 0.15 | −0.144 | 0.09 | 2.771 | 17.19 | −78.18 | −265.13 | −492.38 | yes |
| 2.0 | 33.491 | 0.58 | −0.275 | 0.09 | 2.749 | 17.05 | −78.89 | −266.54 | −494.49 | yes |
| 3.5 | 33.984 | 1.70 | −0.448 | 0.08 | 2.718 | 16.86 | −79.92 | −268.57 | −497.52 | yes |
| 5.0 | 34.476 | 3.31 | −0.595 | 0.08 | 2.689 | 16.68 | −80.93 | −270.55 | −500.48 | yes |
| 7.0 | 35.133 | 6.08 | −0.753 | 0.07 | 2.656 | 16.47 | −82.19 | −273.06 | −504.24 | yes |
| 9.5 | 35.954 | 10.33 | −0.895 | 0.06 | 2.620 | 16.25 | −83.69 | −276.03 | −508.68 | yes |

The static energy is fitted by a third-order Birch–Murnaghan curve, which gives the calculated pressures within 0.01 GPa, and the phonons' free energy by a parabola, which misses it at 300 K by at most 0.029 meV per atom. Their sum F is least at the equilibrium volume. There B = V·∂²F/∂V², α = (∂s/∂V)/B with s the entropy, and Cp = Cv + T·V·B·α².

| T (K) | Volume (Å³/atom) | B (GPa) | α volume (10⁻⁶/K) | The same to first order | Cp (J/(K mol of atoms)) |
| --- | --- | --- | --- | --- | --- |
| 0 | 32.9903 | 14.9 | 0.0 | 0.0 | 0.000 |
| 50 | 33.0340 | 14.7 | 51.2 | 50.7 | 14.741 |
| 75 | 33.0820 | 14.5 | 63.9 | 62.9 | 18.832 |
| 100 | 33.1386 | 14.3 | 70.8 | 69.3 | 21.098 |
| 125 | 33.1984 | 14.2 | 74.9 | 72.8 | 22.410 |
| 150 | 33.2624 | 14.0 | 77.5 | 74.9 | 23.227 |
| 200 | 33.3947 | 13.6 | 81.0 | 77.2 | 24.154 |
| 250 | 33.5324 | 13.3 | 83.3 | 78.3 | 24.662 |
| 300 | 33.6732 | 12.9 | 85.1 | 78.9 | 24.992 |
| 350 | 33.8184 | 12.6 | 86.7 | 79.3 | 25.235 |
| 400 | 33.9667 | 12.3 | 88.2 | 79.5 | 25.430 |
| 450 | 34.1182 | 11.9 | 89.6 | 79.7 | 25.597 |
| 500 | 34.2719 | 11.6 | 90.9 | 79.8 | 25.747 |
| 600 | 34.5899 | 11.0 | 93.5 | none | 26.016 |
| 700 | 34.9196 | 10.4 | 96.0 | none | 26.259 |
| 800 | 35.2600 | 9.9 | 98.2 | none | 26.485 |
| 900 | 35.6111 | 9.3 | 100.2 | none | 26.695 |

By 1000 K the least free energy has left the volumes in the fit, and no value is given.

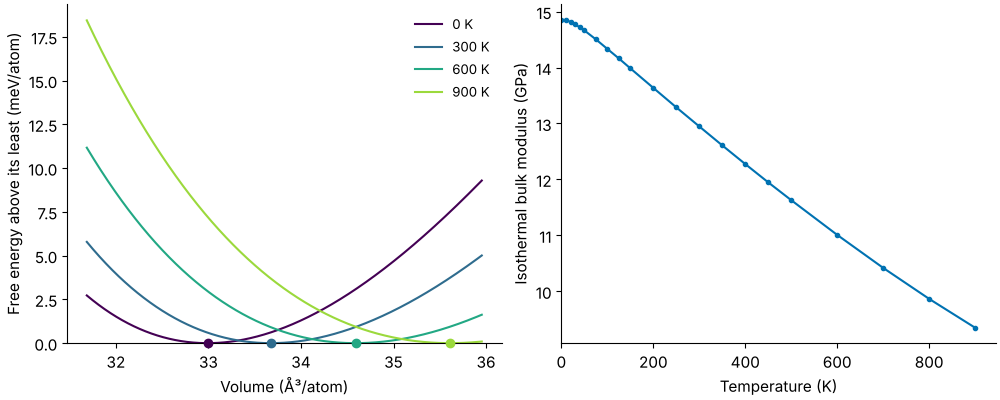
The fitted quasi-harmonic free energy of S1238 against volume, each curve measured from its own lowest value, with a dot on each minimum that lies inside the range (left). The bulk modulus is the curvature at the minimum (right).

#### Error bars

The first-order calculation was repeated with a supercell of 126 atoms, a mesh of 6×6×6 and strains of ±1.0%. Its lowest mode is 0.11 THz. At 300 K the two runs give the following.

| Run | α along a (10⁻⁶/K) | along b | along c | α volume | γ = αBV/Cv | Static B (GPa) | Cp (J/(K mol of atoms)) | Entropy (J/(K mol of atoms)) |
| --- | --- | --- | --- | --- | --- | --- | --- | --- |
| Main | 41.35 | 12.65 | 13.99 | 78.90 | 0.96 | 15.08 | 24.98 | 50.40 |
| Repeated | 41.38 | 12.46 | 13.95 | 79.11 | 0.97 | 15.11 | 24.99 | 50.45 |

The fit over volume was repeated without an outer volume.

| Fit | B (GPa) | α volume (10⁻⁶/K) |
| --- | --- | --- |
| All volumes | 12.95 | 85.09 |
| Without the smallest | 12.94 | 84.90 |
| Without the largest | 13.08 | 83.93 |

| Value | Source | Arithmetic | Change |
| --- | --- | --- | --- |
| Volume expansion, first order (10⁻⁶/K) | supercell, mesh and strain | 79.11 − 78.90 | 0.21 |
| Volume expansion, first order (10⁻⁶/K) | the two theories | 85.09 − 78.90 | 6.19 |
| Volume expansion, quasi-harmonic over volume (10⁻⁶/K) | the two theories | 78.90 − 85.09 | −6.19 |
| Volume expansion, quasi-harmonic over volume (10⁻⁶/K) | the fit's range | 83.93 − 85.09 | −1.16 |
| Grüneisen parameter, αBV/Cv | supercell, mesh and strain | 0.97 − 0.96 | 0.01 |
| Grüneisen parameter, αBV/Cv | the two theories | 6.19 × 0.0122, which is BV/Cv in 10⁶ K | 0.08 |
| Cp (J/(K mol of atoms)) | supercell, mesh and strain | 24.99 − 24.98 | 0.01 |
| Cp (J/(K mol of atoms)) | the expansion's bar | 2 × 6.19/78.90 × 0.57, which is Cp − Cv | 0.09 |
| Vibrational entropy (J/(K mol of atoms)) | supercell, mesh and strain | 50.45 − 50.40 | 0.05 |
| Static bulk modulus (GPa) | supercell, mesh and strain | 15.11 − 15.08 | 0.03 |
| Bulk modulus, quasi-harmonic over volume (GPa) | the fit's range | 13.08 − 12.95 | 0.13 |

A value's bar is the root of the sum of the squares of its changes, and at least one in the last place that is printed.

### The polymorph's values

| At 300 K | Value | Error bar | The bar covers |
| --- | --- | --- | --- |
| Volume expansion, first order (10⁻⁶/K) | 78.9 | ±6.2 | supercell, mesh and strain; the two theories |
| Volume expansion, quasi-harmonic over volume (10⁻⁶/K) | 85.1 | ±6.3 | the two theories; the fit's range |
| Grüneisen parameter, αBV/Cv | 0.96 | ±0.08 | supercell, mesh and strain; the two theories |
| Cp (J/(K mol of atoms)) | 24.98 | ±0.09 | supercell, mesh and strain; the expansion's bar |
| Vibrational entropy (J/(K mol of atoms)) | 50.40 | ±0.05 | supercell, mesh and strain |
| Static bulk modulus (GPa) | 15.1 | ±0.1 | supercell, mesh and strain |
| Bulk modulus, quasi-harmonic over volume (GPa) | 12.9 | ±0.1 | the fit's range |
| Cp (J/(g K)) | 0.239 | ±0.001 | supercell, mesh and strain; the expansion's bar |
| Debye temperature of the hot limit, from the mean square frequency (K) | 200 | not calculated | nothing |

The linear expansion of S1238 at 300 K, to first order and in 10⁻⁶/K, is:

| Run | Along a | Along b | Along c | Least principal value | Middle | Greatest |
| --- | --- | --- | --- | --- | --- | --- |
| Main | 41.4 | 12.6 | 14.0 | 9.6 | 14.6 | 54.7 |
| Repeated with other settings | 41.4 | 12.5 | 13.9 | 9.8 | 13.3 | 56.0 |

As a test, six supercells were drawn from the harmonic phonons' own distribution of displacements, with zero-point motion. This is the rms force that the harmonic constants miss in them, as a share of the whole, at the first of 100, 300 and 600 K where it passes 40%. A large share need not shift an element's mean frequency much.

| T (K) | All atoms of S1238 | Na | Cu | Zn | Ag | I |
| --- | --- | --- | --- | --- | --- | --- |
| 100 | 26% | 41% | 36% | 20% | 31% | 23% |
| 600 | 60% | 53% | 79% | 44% | 68% | 52% |

No bar covers anharmonicity beyond the quasi-harmonic level or the functional's error. In S1238 60% of the rms force at 600 K isn't harmonic, so its values at that temperature and above are rough. For Na in S1238 41% of the rms force isn't harmonic at 100 K, so that element's motion is rough from there. No separate long-range electric term is added to the phonons, so the splitting of longitudinal from transverse optical modes is missing at Γ and rough near it. Values above room temperature assume that the phase survives.

## Thermal conductivity of the lattice of polymorph S1238

The phonons here are calculated in the learned interatomic potential that was used for the structure search.

Phonons carry heat in two ways. Each mode travels as a particle until it is scattered, which gives κ = Σ c·v·v·τ/V from its heat capacity c, group velocity v and lifetime τ. Where branches lie closer together than their widths, heat also passes between them like a wave. That second part, the coherence, comes from the terms of the Green–Kubo formula that join two different branches at one wave vector, each weighted by a Lorentzian of their difference in frequency with the sum of their widths. It is negligible in simple crystals, but its share grows with temperature, and it can dominate in large or soft cells. Both need the modes' widths, and so the cubic part of the energy.

### Polymorph S1238

The structure (42 atoms in the primitive cell) is at rest in the potential, and its harmonic constants come from a supercell of 210 atoms.

#### How anharmonic it is

Six supercells were drawn at each temperature from the harmonic phonons' own distribution of displacements, with zero-point motion and without modes under 0.3 THz. The measure is the rms of the force that the harmonic constants miss, over the rms of the whole force. Perturbation theory is taken here to be rough where that passes 0.4.

| T (K) | All atoms | Na | Cu | Zn | Ag | I |
| --- | --- | --- | --- | --- | --- | --- |
| 100 | 0.256 | 0.405 | 0.364 | 0.204 | 0.314 | 0.229 |
| 300 | 0.385 | 0.362 | 0.500 | 0.309 | 0.511 | 0.357 |
| 600 | 0.604 | 0.534 | 0.790 | 0.439 | 0.682 | 0.516 |

#### Third-order force constants

Each atom of the primitive cell was moved by ±0.03 Å along each axis, together with each atom within 6.95 Å of it, in a supercell of 126 atoms. That took 62,640 supercells. From the force F on a third atom, Φ = −[F(+,+) − F(+,−) − F(−,+) + F(−,−)]/(4h²), where h is the step. The constants were kept for the 35,886 ordered sets of three atoms, the first in the primitive cell, that all lie within that range of one another. They should not depend on the order of the three, and averaging over the orders changed them by 0.85%. They should also sum to zero over any one atom, since moving the whole crystal costs nothing. The cut-off breaks that rule slightly, and restoring it changed them by 0.60%.

#### Widths

A mode decays into two others, or merges with one, at a rate given by the golden rule, and its width is that rate over 2π. The sum runs over a mesh of 100 wave vectors, of which 51 are distinct, with tetrahedra for the conservation of energy. Natural isotopes add a width that doesn't depend on temperature. Widths here are full widths in THz, and a lifetime is τ = 1/(2π × width). These are the optical modes at Γ. The rule fails for a mode that is wider than its frequency, and overstates the isotopes' width in a flat branch. No separate long-range electric term is added to the phonons, so the splitting of longitudinal from transverse optical modes is missing at Γ and rough near it.

| Mode | THz | Width at 100 K | 300 K | 600 K | From isotopes | Lifetime at 300 K (ps) |
| --- | --- | --- | --- | --- | --- | --- |
| 4 | 0.59 | 0.0182 | 0.0582 | 0.1171 | 0.0000 | 2.73 |
| 5 | 0.63 | 0.0117 | 0.0377 | 0.0759 | 0.0000 | 4.22 |
| 6 | 0.69 | 0.0110 | 0.0355 | 0.0715 | 0.0000 | 4.48 |
| 7 | 0.72 | 0.0099 | 0.0322 | 0.0650 | 0.0000 | 4.93 |
| 8 | 0.72 | 0.0059 | 0.0191 | 0.0385 | 0.0000 | 8.32 |
| 9 | 0.76 | 0.0088 | 0.0285 | 0.0575 | 0.0000 | 5.58 |
| 10 | 0.77 | 0.0067 | 0.0220 | 0.0444 | 0.0000 | 7.23 |
| 11 | 0.79 | 0.0100 | 0.0330 | 0.0666 | 0.0001 | 4.82 |
| 12 | 0.84 | 0.0094 | 0.0302 | 0.0609 | 0.0000 | 5.26 |
| 13 | 0.87 | 0.0114 | 0.0374 | 0.0756 | 0.0000 | 4.25 |
| 14 | 0.89 | 0.0111 | 0.0363 | 0.0731 | 0.0001 | 4.38 |
| 15 | 0.89 | 0.0088 | 0.0282 | 0.0568 | 0.0000 | 5.63 |
| 16 | 0.94 | 0.0099 | 0.0317 | 0.0639 | 0.0000 | 5.01 |
| 17 | 0.96 | 0.0075 | 0.0241 | 0.0486 | 0.0000 | 6.58 |
| 18 | 0.99 | 0.0116 | 0.0376 | 0.0758 | 0.0000 | 4.23 |
| 19 | 1.01 | 0.0101 | 0.0325 | 0.0656 | 0.0000 | 4.88 |
| 20 | 1.06 | 0.0112 | 0.0369 | 0.0745 | 0.0000 | 4.31 |
| 21 | 1.07 | 0.0125 | 0.0413 | 0.0834 | 0.0001 | 3.85 |
| 22 | 1.09 | 0.0127 | 0.0413 | 0.0833 | 0.0001 | 3.85 |
| 23 | 1.12 | 0.0110 | 0.0364 | 0.0735 | 0.0001 | 4.36 |
| 24 | 1.14 | 0.0130 | 0.0435 | 0.0880 | 0.0000 | 3.65 |
| 25 | 1.18 | 0.0111 | 0.0359 | 0.0723 | 0.0001 | 4.43 |
| 26 | 1.19 | 0.0158 | 0.0500 | 0.1006 | 0.0001 | 3.18 |
| 27 | 1.21 | 0.0191 | 0.0630 | 0.1272 | 0.0001 | 2.52 |
| 28 | 1.25 | 0.0178 | 0.0566 | 0.1140 | 0.0000 | 2.81 |
| 29 | 1.28 | 0.0195 | 0.0644 | 0.1300 | 0.0001 | 2.47 |
| 30 | 1.28 | 0.0131 | 0.0419 | 0.0843 | 0.0001 | 3.79 |
| 31 | 1.31 | 0.0251 | 0.0794 | 0.1597 | 0.0001 | 2.00 |
| 32 | 1.32 | 0.0165 | 0.0544 | 0.1099 | 0.0001 | 2.92 |
| 33 | 1.37 | 0.0194 | 0.0621 | 0.1249 | 0.0002 | 2.56 |
| 34 | 1.38 | 0.0167 | 0.0540 | 0.1089 | 0.0001 | 2.94 |
| 35 | 1.42 | 0.0211 | 0.0686 | 0.1383 | 0.0002 | 2.31 |
| 36 | 1.43 | 0.0179 | 0.0583 | 0.1176 | 0.0002 | 2.72 |
| 37 | 1.46 | 0.0209 | 0.0673 | 0.1356 | 0.0002 | 2.36 |
| 38 | 1.50 | 0.0197 | 0.0631 | 0.1271 | 0.0002 | 2.51 |
| 39 | 1.50 | 0.0262 | 0.0827 | 0.1663 | 0.0002 | 1.92 |
| 40 | 1.51 | 0.0244 | 0.0789 | 0.1591 | 0.0001 | 2.01 |
| 41 | 1.54 | 0.0251 | 0.0807 | 0.1624 | 0.0002 | 1.97 |
| 42 | 1.57 | 0.0190 | 0.0626 | 0.1265 | 0.0001 | 2.54 |
| 43 | 1.62 | 0.0299 | 0.0993 | 0.2006 | 0.0001 | 1.60 |
| 44 | 1.66 | 0.0392 | 0.1269 | 0.2557 | 0.0000 | 1.25 |
| 45 | 1.68 | 0.0356 | 0.1159 | 0.2338 | 0.0002 | 1.37 |
| 46 | 1.72 | 0.0248 | 0.0787 | 0.1584 | 0.0002 | 2.02 |
| 47 | 1.79 | 0.0410 | 0.1304 | 0.2624 | 0.0002 | 1.22 |
| 48 | 1.81 | 0.0407 | 0.1298 | 0.2613 | 0.0001 | 1.22 |
| 49 | 1.83 | 0.0782 | 0.2490 | 0.5009 | 0.0003 | 0.639 |
| 50 | 1.86 | 0.0503 | 0.1587 | 0.3190 | 0.0005 | 1.000 |
| 51 | 1.90 | 0.0448 | 0.1405 | 0.2822 | 0.0002 | 1.13 |
| 52 | 1.91 | 0.0796 | 0.2488 | 0.4997 | 0.0001 | 0.639 |
| 53 | 1.94 | 0.0479 | 0.1513 | 0.3042 | 0.0003 | 1.05 |
| 54 | 1.97 | 0.0498 | 0.1562 | 0.3139 | 0.0002 | 1.02 |
| 55 | 1.99 | 0.0319 | 0.1006 | 0.2022 | 0.0003 | 1.58 |
| 56 | 2.01 | 0.0409 | 0.1317 | 0.2653 | 0.0003 | 1.21 |
| 57 | 2.11 | 0.0390 | 0.1232 | 0.2478 | 0.0000 | 1.29 |
| 58 | 2.30 | 0.0509 | 0.1645 | 0.3317 | 0.0002 | 0.966 |
| 59 | 2.37 | 0.0647 | 0.2107 | 0.4249 | 0.0002 | 0.755 |
| 60 | 2.40 | 0.1422 | 0.4367 | 0.8756 | 0.0021 | 0.363 |
| 61 | 2.46 | 0.0759 | 0.2409 | 0.4847 | 0.0004 | 0.660 |
| 62 | 2.49 | 0.1530 | 0.4668 | 0.9353 | 0.0030 | 0.339 |
| 63 | 2.51 | 0.1452 | 0.4448 | 0.8915 | 0.0000 | 0.358 |
| 64 | 2.61 | 0.0870 | 0.2707 | 0.5434 | 0.0000 | 0.588 |
| 65 | 2.80 | 0.1139 | 0.3562 | 0.7155 | 0.0013 | 0.445 |
| 66 | 2.82 | 0.0551 | 0.1696 | 0.3401 | 0.0000 | 0.939 |
| 67 | 2.89 | 0.1002 | 0.3073 | 0.6161 | 0.0009 | 0.516 |
| 68 | 2.93 | 0.1291 | 0.4058 | 0.8155 | 0.0062 | 0.386 |
| 69 | 2.95 | 0.1110 | 0.3450 | 0.6925 | 0.0000 | 0.461 |
| 70 | 3.10 | 0.1023 | 0.3143 | 0.6302 | 0.0003 | 0.506 |
| 71 | 3.16 | 0.0941 | 0.2952 | 0.5933 | 0.0002 | 0.539 |
| 72 | 3.20 | 0.1162 | 0.3566 | 0.7150 | 0.0005 | 0.446 |
| 73 | 3.23 | 0.1247 | 0.3898 | 0.7830 | 0.0048 | 0.403 |
| 74 | 3.31 | 0.0969 | 0.3067 | 0.6169 | 0.0088 | 0.504 |
| 75 | 3.32 | 0.0980 | 0.2981 | 0.5973 | 0.0016 | 0.531 |
| 76 | 3.34 | 0.0998 | 0.2998 | 0.5998 | 0.0003 | 0.530 |
| 77 | 3.37 | 0.0825 | 0.2518 | 0.5047 | 0.0029 | 0.625 |
| 78 | 3.41 | 0.0975 | 0.2922 | 0.5844 | 0.0009 | 0.543 |
| 79 | 3.45 | 0.1078 | 0.3222 | 0.6444 | 0.0012 | 0.492 |
| 80 | 3.53 | 0.0688 | 0.2058 | 0.4115 | 0.0001 | 0.773 |
| 81 | 3.55 | 0.0838 | 0.2526 | 0.5055 | 0.0009 | 0.628 |
| 82 | 3.60 | 0.0978 | 0.2925 | 0.5850 | 0.0004 | 0.543 |
| 83 | 3.63 | 0.1158 | 0.3438 | 0.6870 | 0.0027 | 0.459 |
| 84 | 3.65 | 0.0919 | 0.2732 | 0.5460 | 0.0002 | 0.582 |
| 85 | 3.68 | 0.1412 | 0.4132 | 0.8245 | 0.0005 | 0.385 |
| 86 | 3.71 | 0.1349 | 0.3937 | 0.7853 | 0.0015 | 0.403 |
| 87 | 3.77 | 0.1217 | 0.3551 | 0.7084 | 0.0014 | 0.446 |
| 88 | 3.80 | 0.0712 | 0.2118 | 0.4234 | 0.0012 | 0.747 |
| 89 | 3.82 | 0.0447 | 0.1324 | 0.2644 | 0.0001 | 1.20 |
| 90 | 3.83 | 0.0976 | 0.2879 | 0.5750 | 0.0025 | 0.548 |
| 91 | 3.90 | 0.0569 | 0.1676 | 0.3347 | 0.0003 | 0.948 |
| 92 | 3.95 | 0.0945 | 0.2773 | 0.5536 | 0.0022 | 0.569 |
| 93 | 3.96 | 0.0698 | 0.2055 | 0.4103 | 0.0010 | 0.771 |
| 94 | 4.02 | 0.0824 | 0.2403 | 0.4794 | 0.0022 | 0.656 |
| 95 | 4.06 | 0.0857 | 0.2486 | 0.4957 | 0.0010 | 0.638 |
| 96 | 4.07 | 0.0956 | 0.2782 | 0.5547 | 0.0003 | 0.572 |
| 97 | 4.11 | 0.0747 | 0.2172 | 0.4332 | 0.0081 | 0.706 |
| 98 | 4.17 | 0.0950 | 0.2743 | 0.5467 | 0.0053 | 0.569 |
| 99 | 4.19 | 0.1053 | 0.3026 | 0.6028 | 0.0022 | 0.522 |
| 100 | 4.24 | 0.1075 | 0.3088 | 0.6150 | 0.0038 | 0.509 |
| 101 | 4.28 | 0.0938 | 0.2737 | 0.5460 | 0.0000 | 0.582 |
| 102 | 4.36 | 0.1566 | 0.4454 | 0.8861 | 0.0000 | 0.357 |
| 103 | 4.43 | 0.1568 | 0.4459 | 0.8871 | 0.0000 | 0.357 |
| 104 | 4.48 | 0.0836 | 0.2475 | 0.4946 | 0.0000 | 0.643 |
| 105 | 4.62 | 0.0972 | 0.2822 | 0.5628 | 0.0850 | 0.433 |
| 106 | 4.66 | 0.1421 | 0.4038 | 0.8034 | 0.1216 | 0.303 |
| 107 | 4.73 | 0.1242 | 0.3522 | 0.7005 | 0.0752 | 0.372 |
| 108 | 4.81 | 0.0920 | 0.2683 | 0.5353 | 0.1258 | 0.404 |
| 109 | 4.87 | 0.1129 | 0.3192 | 0.6347 | 0.0422 | 0.440 |
| 110 | 4.90 | 0.0819 | 0.2451 | 0.4903 | 0.0633 | 0.516 |
| 111 | 4.94 | 0.0946 | 0.2705 | 0.5385 | 0.0249 | 0.539 |
| 112 | 5.00 | 0.1023 | 0.2882 | 0.5728 | 0.0224 | 0.513 |
| 113 | 5.10 | 0.0711 | 0.2020 | 0.4019 | 0.0950 | 0.536 |
| 114 | 5.15 | 0.0743 | 0.2084 | 0.4141 | 0.0012 | 0.759 |
| 115 | 5.24 | 0.0660 | 0.1912 | 0.3813 | 0.1415 | 0.478 |
| 116 | 5.30 | 0.0624 | 0.1733 | 0.3439 | 0.0053 | 0.891 |
| 117 | 5.40 | 0.0388 | 0.1086 | 0.2157 | 0.3073 | 0.383 |
| 118 | 5.45 | 0.0383 | 0.1055 | 0.2091 | 0.3348 | 0.362 |
| 119 | 5.49 | 0.1231 | 0.3413 | 0.6770 | 0.0000 | 0.466 |
| 120 | 5.54 | 0.0657 | 0.1812 | 0.3592 | 0.1295 | 0.512 |
| 121 | 5.59 | 0.0633 | 0.1734 | 0.3436 | 0.0225 | 0.812 |
| 122 | 5.71 | 0.0514 | 0.1412 | 0.2799 | 0.1237 | 0.601 |
| 123 | 5.74 | 0.0718 | 0.1944 | 0.3848 | 0.0984 | 0.543 |
| 124 | 5.80 | 0.0570 | 0.1560 | 0.3090 | 0.0000 | 1.02 |
| 125 | 5.92 | 0.0640 | 0.1738 | 0.3441 | 0.0097 | 0.867 |
| 126 | 6.17 | 0.0959 | 0.2598 | 0.5140 | 0.2214 | 0.331 |

Over the whole mesh at 300 K, with the branches numbered by frequency and the means weighted by heat capacity:

| Branch | Mean THz | Heat capacity (kJ/(m³ K)) | Mean speed (km/s) | Mean width (THz) | Particle conductivity (mW/(m K)) |
| --- | --- | --- | --- | --- | --- |
| 1 | 0.40 | 9.9 | 0.762 | 0.0135 | 45.9 |
| 2 | 0.47 | 9.9 | 0.744 | 0.0156 | 44.0 |
| 3 | 0.54 | 9.9 | 0.559 | 0.0257 | 29.0 |
| 4 | 0.60 | 10.0 | 0.351 | 0.0289 | 4.3 |
| 5 | 0.64 | 10.0 | 0.232 | 0.0333 | 1.4 |
| 6 | 0.66 | 10.0 | 0.227 | 0.0292 | 1.2 |
| 7 | 0.70 | 10.0 | 0.261 | 0.0294 | 2.2 |
| 8 | 0.73 | 10.0 | 0.232 | 0.0299 | 1.3 |
| 9 | 0.76 | 10.0 | 0.180 | 0.0296 | 0.8 |
| 10 | 0.78 | 10.0 | 0.182 | 0.0292 | 0.8 |
| 11 | 0.81 | 10.0 | 0.195 | 0.0310 | 0.8 |
| 12 | 0.84 | 10.0 | 0.202 | 0.0314 | 0.9 |
| 13 | 0.86 | 10.0 | 0.206 | 0.0315 | 0.9 |
| 14 | 0.89 | 10.0 | 0.177 | 0.0324 | 0.6 |
| 15 | 0.92 | 10.0 | 0.163 | 0.0316 | 0.6 |
| 16 | 0.94 | 10.0 | 0.162 | 0.0310 | 0.5 |
| 17 | 0.96 | 10.0 | 0.165 | 0.0311 | 0.5 |
| 18 | 0.99 | 10.0 | 0.172 | 0.0308 | 0.7 |
| 19 | 1.01 | 10.0 | 0.160 | 0.0322 | 0.5 |
| 20 | 1.03 | 10.0 | 0.193 | 0.0332 | 0.7 |
| 21 | 1.06 | 10.0 | 0.191 | 0.0349 | 0.7 |
| 22 | 1.08 | 10.0 | 0.170 | 0.0381 | 0.5 |
| 23 | 1.11 | 10.0 | 0.154 | 0.0384 | 0.4 |
| 24 | 1.13 | 10.0 | 0.184 | 0.0414 | 0.5 |
| 25 | 1.16 | 10.0 | 0.230 | 0.0445 | 0.8 |
| 26 | 1.19 | 10.0 | 0.213 | 0.0464 | 0.7 |
| 27 | 1.21 | 10.0 | 0.173 | 0.0520 | 0.4 |
| 28 | 1.24 | 10.0 | 0.183 | 0.0555 | 0.4 |
| 29 | 1.27 | 10.0 | 0.152 | 0.0576 | 0.3 |
| 30 | 1.29 | 10.0 | 0.181 | 0.0559 | 0.4 |
| 31 | 1.32 | 10.0 | 0.159 | 0.0692 | 0.3 |
| 32 | 1.34 | 10.0 | 0.168 | 0.0641 | 0.3 |
| 33 | 1.36 | 10.0 | 0.168 | 0.0669 | 0.3 |
| 34 | 1.39 | 10.0 | 0.144 | 0.0641 | 0.2 |
| 35 | 1.41 | 10.0 | 0.157 | 0.0660 | 0.3 |
| 36 | 1.44 | 10.0 | 0.155 | 0.0650 | 0.3 |
| 37 | 1.46 | 10.0 | 0.140 | 0.0628 | 0.2 |
| 38 | 1.48 | 10.0 | 0.123 | 0.0643 | 0.2 |
| 39 | 1.50 | 10.0 | 0.137 | 0.0693 | 0.2 |
| 40 | 1.52 | 10.0 | 0.149 | 0.0759 | 0.2 |
| 41 | 1.54 | 10.0 | 0.138 | 0.0745 | 0.2 |
| 42 | 1.57 | 10.0 | 0.127 | 0.0812 | 0.1 |
| 43 | 1.60 | 10.0 | 0.128 | 0.0863 | 0.1 |
| 44 | 1.63 | 10.0 | 0.130 | 0.0876 | 0.1 |
| 45 | 1.67 | 10.0 | 0.141 | 0.1050 | 0.1 |
| 46 | 1.71 | 9.9 | 0.139 | 0.1001 | 0.1 |
| 47 | 1.75 | 9.9 | 0.169 | 0.1247 | 0.2 |
| 48 | 1.78 | 9.9 | 0.166 | 0.1387 | 0.1 |
| 49 | 1.82 | 9.9 | 0.150 | 0.1508 | 0.1 |
| 50 | 1.85 | 9.9 | 0.118 | 0.1783 | 0.1 |
| 51 | 1.87 | 9.9 | 0.129 | 0.1725 | 0.1 |
| 52 | 1.90 | 9.9 | 0.124 | 0.1798 | 0.1 |
| 53 | 1.93 | 9.9 | 0.111 | 0.1856 | 0.1 |
| 54 | 1.96 | 9.9 | 0.119 | 0.1577 | 0.1 |
| 55 | 2.00 | 9.9 | 0.134 | 0.1473 | 0.1 |
| 56 | 2.03 | 9.9 | 0.125 | 0.1326 | 0.1 |
| 57 | 2.08 | 9.9 | 0.130 | 0.1505 | 0.1 |
| 58 | 2.30 | 9.9 | 0.130 | 0.1773 | 0.1 |
| 59 | 2.35 | 9.9 | 0.079 | 0.2468 | 0.0 |
| 60 | 2.40 | 9.9 | 0.072 | 0.3913 | 0.0 |
| 61 | 2.45 | 9.9 | 0.082 | 0.2569 | 0.0 |
| 62 | 2.49 | 9.9 | 0.048 | 0.4196 | 0.0 |
| 63 | 2.53 | 9.9 | 0.055 | 0.4216 | 0.0 |
| 64 | 2.62 | 9.9 | 0.033 | 0.2733 | 0.0 |
| 65 | 2.81 | 9.8 | 0.043 | 0.2424 | 0.0 |
| 66 | 2.85 | 9.8 | 0.089 | 0.3066 | 0.0 |
| 67 | 2.89 | 9.8 | 0.060 | 0.3285 | 0.0 |
| 68 | 2.93 | 9.8 | 0.057 | 0.3896 | 0.0 |
| 69 | 2.99 | 9.8 | 0.117 | 0.3686 | 0.0 |
| 70 | 3.09 | 9.8 | 0.049 | 0.3006 | 0.0 |
| 71 | 3.18 | 9.8 | 0.084 | 0.3221 | 0.0 |
| 72 | 3.21 | 9.8 | 0.065 | 0.3517 | 0.0 |
| 73 | 3.24 | 9.8 | 0.088 | 0.3190 | 0.0 |
| 74 | 3.29 | 9.8 | 0.069 | 0.3257 | 0.0 |
| 75 | 3.31 | 9.8 | 0.068 | 0.3347 | 0.0 |
| 76 | 3.35 | 9.8 | 0.086 | 0.3421 | 0.0 |
| 77 | 3.38 | 9.8 | 0.075 | 0.2738 | 0.0 |
| 78 | 3.40 | 9.8 | 0.062 | 0.2655 | 0.0 |
| 79 | 3.45 | 9.8 | 0.092 | 0.2741 | 0.0 |
| 80 | 3.49 | 9.8 | 0.134 | 0.2590 | 0.0 |
| 81 | 3.55 | 9.7 | 0.132 | 0.2699 | 0.0 |
| 82 | 3.59 | 9.7 | 0.096 | 0.2641 | 0.0 |
| 83 | 3.63 | 9.7 | 0.068 | 0.3270 | 0.0 |
| 84 | 3.67 | 9.7 | 0.123 | 0.2739 | 0.0 |
| 85 | 3.72 | 9.7 | 0.096 | 0.3610 | 0.0 |
| 86 | 3.74 | 9.7 | 0.110 | 0.4157 | 0.0 |
| 87 | 3.77 | 9.7 | 0.089 | 0.2807 | 0.0 |
| 88 | 3.80 | 9.7 | 0.090 | 0.2570 | 0.0 |
| 89 | 3.83 | 9.7 | 0.120 | 0.2414 | 0.0 |
| 90 | 3.87 | 9.7 | 0.135 | 0.2593 | 0.0 |
| 91 | 3.91 | 9.7 | 0.085 | 0.2286 | 0.0 |
| 92 | 3.95 | 9.7 | 0.099 | 0.2344 | 0.0 |
| 93 | 3.98 | 9.7 | 0.071 | 0.2065 | 0.0 |
| 94 | 4.03 | 9.7 | 0.088 | 0.2407 | 0.0 |
| 95 | 4.06 | 9.7 | 0.091 | 0.2493 | 0.0 |
| 96 | 4.09 | 9.7 | 0.078 | 0.2519 | 0.0 |
| 97 | 4.11 | 9.7 | 0.055 | 0.2445 | 0.0 |
| 98 | 4.16 | 9.6 | 0.064 | 0.3049 | 0.0 |
| 99 | 4.18 | 9.6 | 0.073 | 0.2988 | 0.0 |
| 100 | 4.24 | 9.6 | 0.069 | 0.2997 | 0.0 |
| 101 | 4.30 | 9.6 | 0.048 | 0.3037 | 0.0 |
| 102 | 4.38 | 9.6 | 0.045 | 0.5143 | 0.0 |
| 103 | 4.45 | 9.6 | 0.065 | 0.4846 | 0.0 |
| 104 | 4.51 | 9.6 | 0.113 | 0.2841 | 0.0 |
| 105 | 4.62 | 9.6 | 0.025 | 0.3678 | 0.0 |
| 106 | 4.66 | 9.6 | 0.022 | 0.5296 | 0.0 |
| 107 | 4.72 | 9.5 | 0.032 | 0.3972 | 0.0 |
| 108 | 4.81 | 9.5 | 0.060 | 0.3446 | 0.0 |
| 109 | 4.87 | 9.5 | 0.071 | 0.3343 | 0.0 |
| 110 | 4.91 | 9.5 | 0.058 | 0.3760 | 0.0 |
| 111 | 4.95 | 9.5 | 0.086 | 0.3005 | 0.0 |
| 112 | 5.02 | 9.5 | 0.111 | 0.2970 | 0.0 |
| 113 | 5.12 | 9.5 | 0.130 | 0.2721 | 0.0 |
| 114 | 5.17 | 9.5 | 0.069 | 0.2321 | 0.0 |
| 115 | 5.25 | 9.4 | 0.095 | 0.3116 | 0.0 |
| 116 | 5.32 | 9.4 | 0.058 | 0.3829 | 0.0 |
| 117 | 5.41 | 9.4 | 0.062 | 0.3302 | 0.0 |
| 118 | 5.45 | 9.4 | 0.072 | 0.2959 | 0.0 |
| 119 | 5.53 | 9.4 | 0.131 | 0.3255 | 0.0 |
| 120 | 5.56 | 9.4 | 0.135 | 0.3206 | 0.0 |
| 121 | 5.61 | 9.4 | 0.071 | 0.3882 | 0.0 |
| 122 | 5.72 | 9.3 | 0.114 | 0.2355 | 0.0 |
| 123 | 5.76 | 9.3 | 0.095 | 0.2834 | 0.0 |
| 124 | 5.84 | 9.3 | 0.135 | 0.2547 | 0.0 |
| 125 | 5.95 | 9.3 | 0.102 | 0.3965 | 0.0 |
| 126 | 6.18 | 9.2 | 0.062 | 0.7874 | 0.0 |

The heat capacity comes to 1.23 MJ/(m³ K), and the last column to 0.148 W/(m K). The mean mode moves at 0.13 km/s and has a width of 0.20 THz, against a mean spacing between branches of 6.20/126 = 0.049 THz. Weighted by the particle conductivity, the median speed is 1.08 km/s, the median lifetime 18 ps and the median mean free path 22 nm.

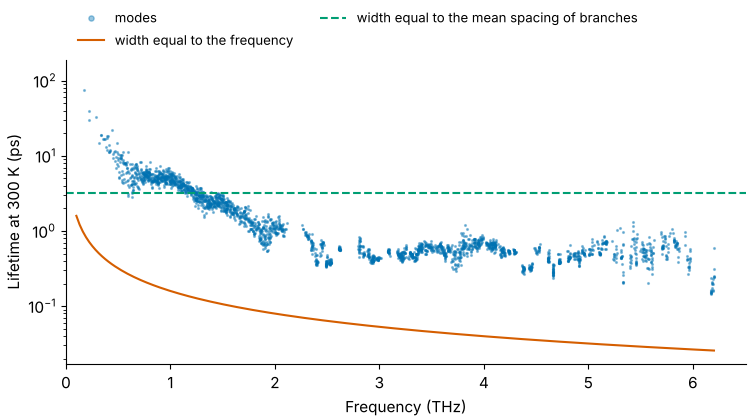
The lifetimes at 300 K of 2,500 modes of S1238, picked at random from the mesh's distinct wave vectors. Modes below the dashed line overlap their neighbours, as do some above it where branches crowd. Below the solid line a mode would hardly oscillate, and none of those drawn lies there.

#### The conductivity

Conductivities are in W/(m K). x, y and z are the Cartesian axes in which the conventional cell's unit vectors are a = (−1.000, 0.000, 0.000), b = (0.124, 0.378, −0.917), c = (0.129, −0.992, 0.000).

| T (K) | xx | yy | zz | yz | xz | xy | Mean as particles | Mean between branches | Mean in total | Width ÷ frequency, capped at 100%, mean by heat capacity |
| --- | --- | --- | --- | --- | --- | --- | --- | --- | --- | --- |
| 50 | 0.846 | 1.242 | 1.243 | −0.151 | −0.023 | −0.147 | 1.066 | 0.045 | 1.110 | 0.9% |
| 100 | 0.430 | 0.616 | 0.613 | −0.079 | −0.015 | −0.083 | 0.467 | 0.086 | 0.553 | 2.1% |
| 150 | 0.322 | 0.451 | 0.448 | −0.061 | −0.012 | −0.067 | 0.302 | 0.105 | 0.407 | 3.2% |
| 200 | 0.274 | 0.376 | 0.372 | −0.052 | −0.010 | −0.059 | 0.224 | 0.117 | 0.341 | 4.2% |
| 300 | 0.230 | 0.306 | 0.301 | −0.043 | −0.009 | −0.051 | 0.148 | 0.131 | 0.279 | 6.4% |
| 400 | 0.210 | 0.274 | 0.268 | −0.038 | −0.008 | −0.046 | 0.111 | 0.140 | 0.251 | 8.5% |
| 500 | 0.199 | 0.256 | 0.249 | −0.035 | −0.007 | −0.042 | 0.088 | 0.146 | 0.235 | 10.6% |
| 600 | 0.193 | 0.245 | 0.238 | −0.032 | −0.007 | −0.040 | 0.074 | 0.152 | 0.226 | 12.8% |
| 750 | 0.189 | 0.236 | 0.227 | −0.029 | −0.007 | −0.036 | 0.059 | 0.159 | 0.217 | 16.0% |
| 900 | 0.187 | 0.232 | 0.222 | −0.027 | −0.007 | −0.034 | 0.049 | 0.164 | 0.213 | 19.2% |

At 300 K the principal values are 0.197, 0.284 and 0.356, and the terms between branches give 47% of the mean. From 300 to 600 K the mean goes as T to the power −0.31, where particles with a classical heat capacity would give −1. The value at 50 K hangs on few modes, and is the least sure.

With the heat capacity C, the mean conductivity gives the diffusivity κ/C, which sets how fast a change of temperature spreads, and the effusivity √(κC), which sets how much heat a surface takes up.

| T (K) | κ (W/(m K)) | C (MJ/(m³ K)) | Diffusivity (mm²/s) | Effusivity (W √s/(m² K)) |
| --- | --- | --- | --- | --- |
| 100 | 0.553 | 1.06 | 0.523 | 760 |
| 300 | 0.279 | 1.23 | 0.226 | 590 |
| 600 | 0.226 | 1.25 | 0.180 | 530 |

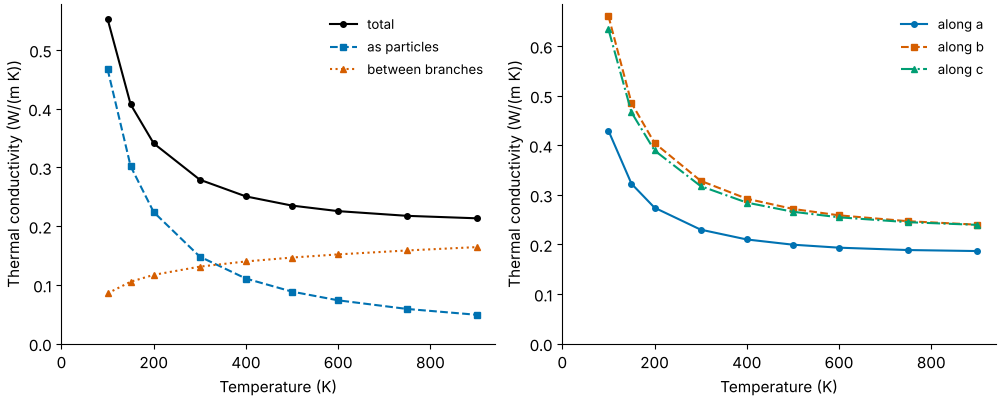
The lattice's thermal conductivity of S1238, from the first run (on a mesh, with Lorentzian lines), as the mean over directions with its two parts (left), and in total along the conventional cell's axes (right).

#### Which phonons carry it

| Frequency (THz) | Particle conductivity at 300 K (mW/(m K)) |
| --- | --- |
| 0.00 to 0.31 | 37.6 |
| 0.31 to 0.62 | 85.8 |
| 0.62 to 0.93 | 11.3 |
| 0.93 to 1.24 | 7.2 |
| 1.24 to 1.55 | 3.4 |
| 1.55 to 1.86 | 1.1 |
| 1.86 to 2.17 | 0.5 |
| 2.17 to 2.48 | 0.1 |
| 2.48 to 2.79 | 0.0 |
| 2.79 to 3.10 | 0.1 |
| 3.10 to 3.41 | 0.1 |
| 3.41 to 3.72 | 0.2 |
| 3.72 to 4.03 | 0.2 |
| 4.03 to 4.34 | 0.1 |
| 4.34 to 4.65 | 0.0 |
| 4.65 to 4.96 | 0.0 |
| 4.96 to 5.27 | 0.1 |
| 5.27 to 5.58 | 0.1 |
| 5.58 to 5.89 | 0.1 |
| 5.89 to 6.20 | 0.0 |

| Mean free path up to (nm) | Share of the particle conductivity |
| --- | --- |
| 0.060 | 0.3% |
| 0.12 | 0.7% |
| 0.24 | 1.3% |
| 0.48 | 2.9% |
| 0.96 | 6.9% |
| 1.9 | 13.8% |
| 3.9 | 18.8% |
| 7.7 | 24.2% |
| 15 | 39.4% |
| 31 | 63.1% |
| 62 | 96.4% |

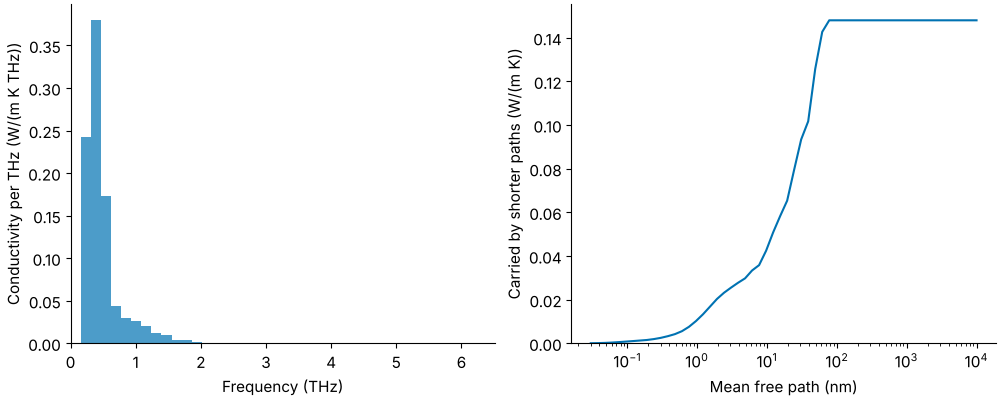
Which phonons of S1238 carry the particle part of the conductivity at 300 K, by frequency (left) and accumulated over mean free path (right). Half of it comes from under 0.4 THz, and half from paths shorter than 22 nm.

Walls a distance L apart add a rate of about v/L to each mode. This is the mean conductivity with them, taking the terms between branches as unchanged, beside that of an isotopically pure crystal.

| T (K) | Large crystal | L = 10 nm | L = 30 nm | L = 100 nm | L = 1,000 nm | No isotopes |
| --- | --- | --- | --- | --- | --- | --- |
| 100 | 0.553 | 0.196 | 0.271 | 0.375 | 0.518 | 0.554 |
| 300 | 0.279 | 0.191 | 0.222 | 0.251 | 0.275 | 0.279 |
| 600 | 0.226 | 0.191 | 0.206 | 0.218 | 0.225 | 0.226 |

#### Convergence

At 300 K, as means over directions in W/(m K):

| Run | Wave vectors | Range of the constants (Å) | As particles | Between branches | Total |
| --- | --- | --- | --- | --- | --- |
| Main | 100 | 6.95 | 0.148 | 0.131 | 0.279 |
| Coarser mesh | 48 | 6.95 | 0.116 | 0.134 | 0.250 |
| Coarser mesh and shorter range | 48 | 5.69 | 0.099 | 0.135 | 0.234 |

The runs' differences give an error bar on the mean at 300 K. Where the finer mesh gives more, what a mesh misses is taken to go as its spacing.

| Source | Arithmetic | Change (W/(m K)) |
| --- | --- | --- |
| Mesh, carried on to an endless one | (0.279 − 0.250)/(∛(100/48) − 1) | 0.105 |
| Range of the constants | 0.234 − 0.250 | −0.016 |

The root of the sum of their squares is 0.106 W/(m K).

A finite mesh misses the longest sound waves, and relaxation times treat collisions that keep the crystal momentum as if they resisted the flow. Both tend to make the value too low, and leaving out four-phonon scattering and defects makes it too high.

### The polymorph's values

At 300 K the mean is 0.28 ± 0.11 W/(m K). That bar is the mean's alone, and covers the mesh and the range of the third-order constants, but those constants weren't tested against DFT for S1238. It doesn't cover the harmonic supercell's size, four-phonon scattering, the shift of frequencies with temperature or defects, which may matter more.

At 300 K S1238 conducts 0.230, 0.328 and 0.318 W/(m K) along its conventional axes a, b and c. Half of its particle part comes from mean free paths under 22 nm, and grains of 30 nm would bring the mean down to 0.222 W/(m K).

In S1238 a coarser mesh changes the value at 300 K by −10%, so it isn't converged to better than that. In S1238 60% of the rms force at 600 K isn't harmonic, so its values at that temperature and above are rough. For Na in S1238 41% of the rms force isn't harmonic at 100 K, so that element's motion is rough from there. No separate long-range electric term is added to the phonons, so the splitting of longitudinal from transverse optical modes is missing at Γ and rough near it. The values are for a perfect crystal, and assume that the phase survives at each temperature.





Further known sources of error: the mesh of k-points or wave vectors.

## Powder patterns and thermal motion of polymorph S1238

DFT here is VASP in r²SCAN+rVV10.

The phonons here are calculated in the learned interatomic potential that was used for the structure search.

A powder pattern is how a laboratory would recognise the phase. The lines' places follow from the cell by Bragg's law, λ = 2d sin θ, and their strengths from the structure factor F = Σ f·exp(−2π² g·U·g)·exp(2πi g·r), summed over the atoms. Here g is the reciprocal vector of length 1/d, r an atom's place, U its tensor of mean square displacements, and f its scattering strength. For X-rays f starts at the atomic number and falls with sin θ/λ, and for neutrons it's a fixed length, which doesn't grow with the atomic number. Both come from standard tables for neutral, natural atoms. The wavelength is set to λ = 1.5406 Å (copper Kα₁) throughout.

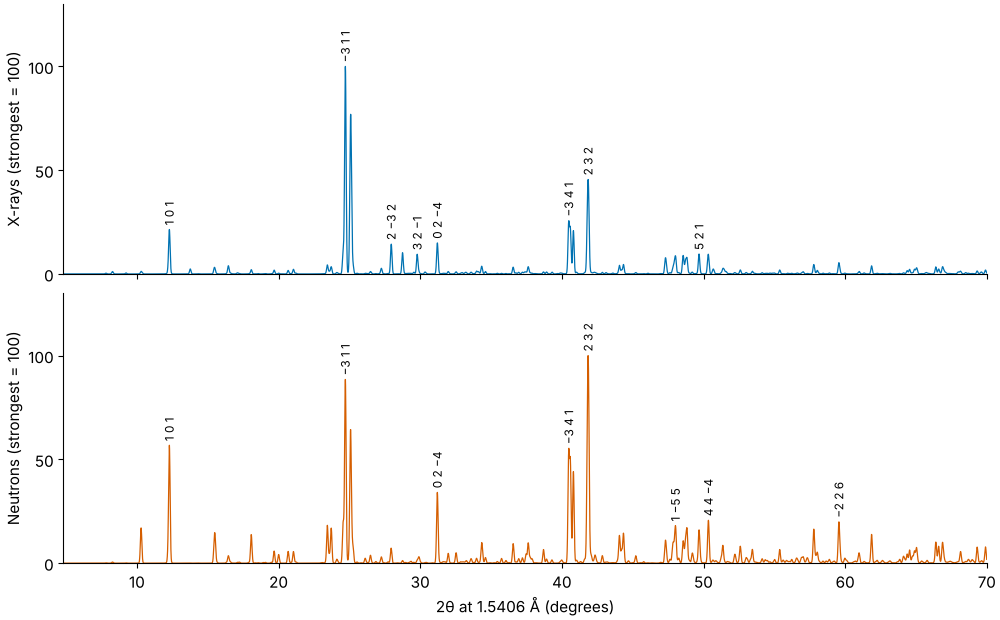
The calculated powder pattern of S1238, for X-rays (top) and neutrons (bottom). Lines are given a full width of 0.12°, and some strong peaks are labelled, in the conventional cell of S1238, by the reflection that adds the most at their top.

### Polymorph S1238

DFT's static cell, in P1, has a = 11.424, b = 11.559 and c = 11.569 Å, with α = 111.2°, β = 96.5° and γ = 97.9°. The thermal strain comes from the learned potential's phonons in twelve strained cells. To first order it is the elastic compliance times Σ E·γ/V, where E is a mode's energy with its zero-point part, γ its Grüneisen tensor and V the volume. At 300 K that gives 1.27%, 0.41% and 0.44% along a, b and c. The cell then has a = 11.570, b = 11.606 and c = 11.621 Å, with α = 111.0°, β = 96.1° and γ = 97.7°, which is 2.5% larger in volume. The fractional coordinates are left as DFT's.

#### Thermal motion

An atom of mass m has U = Σ E·e·e*/(m·ω²), averaged over the mesh's wave vectors and summed over the branches, where E is a mode's energy with its zero-point part and e the atom's part of its eigenvector. These come from the learned potential's harmonic phonons, on a mesh of 8×8×8. A finite mesh misses a little of the longest waves' motion. At 300 K the distinct sites have the following, in Å², with B = 8π²U for the mean.

| Element and Wyckoff letter | x | y | z | Least U | Middle | Greatest | Mean U | B |
| --- | --- | --- | --- | --- | --- | --- | --- | --- |
| Na a | 0.7772 | 0.1658 | 0.1893 | 0.0311 | 0.0456 | 0.0542 | 0.0437 | 3.45 |
| Cu a | 0.2415 | 0.2470 | 0.1415 | 0.0275 | 0.0336 | 0.0581 | 0.0397 | 3.14 |
| Cu a | 0.7536 | 0.7352 | 0.8412 | 0.0277 | 0.0362 | 0.0480 | 0.0373 | 2.95 |
| Cu a | 0.8989 | 0.9224 | 0.4822 | 0.0313 | 0.0373 | 0.0440 | 0.0375 | 2.96 |
| Cu a | 0.4285 | 0.4093 | 0.1788 | 0.0297 | 0.0363 | 0.0449 | 0.0370 | 2.92 |
| Cu a | 0.5603 | 0.5862 | 0.8145 | 0.0298 | 0.0371 | 0.0440 | 0.0369 | 2.92 |
| Cu a | 0.0926 | 0.0732 | 0.5115 | 0.0281 | 0.0383 | 0.0462 | 0.0375 | 2.96 |
| Zn a | 0.5318 | 0.7414 | 0.1003 | 0.0253 | 0.0315 | 0.0339 | 0.0302 | 2.39 |
| Zn a | 0.4635 | 0.2430 | 0.8894 | 0.0251 | 0.0290 | 0.0350 | 0.0297 | 2.34 |
| Zn a | 0.2015 | 0.4085 | 0.4389 | 0.0239 | 0.0295 | 0.0337 | 0.0291 | 2.29 |
| Zn a | 0.1340 | 0.9199 | 0.2165 | 0.0231 | 0.0299 | 0.0358 | 0.0296 | 2.34 |
| Zn a | 0.8619 | 0.0705 | 0.7648 | 0.0242 | 0.0307 | 0.0370 | 0.0307 | 2.42 |
| Zn a | 0.7912 | 0.5987 | 0.5620 | 0.0242 | 0.0298 | 0.0343 | 0.0294 | 2.32 |
| Ag a | 0.3989 | 0.9388 | 0.9756 | 0.0319 | 0.0548 | 0.0771 | 0.0546 | 4.31 |
| Ag a | 0.0478 | 0.6003 | 0.3167 | 0.0329 | 0.0364 | 0.0714 | 0.0469 | 3.70 |
| Ag a | 0.2818 | 0.7393 | 0.3512 | 0.0327 | 0.0334 | 0.0790 | 0.0484 | 3.82 |
| Ag a | 0.7156 | 0.2629 | 0.6601 | 0.0333 | 0.0422 | 0.0639 | 0.0465 | 3.67 |
| Ag a | 0.9491 | 0.4101 | 0.6929 | 0.0324 | 0.0346 | 0.0853 | 0.0507 | 4.01 |
| I a | 0.5537 | 0.9877 | 0.2045 | 0.0272 | 0.0371 | 0.0416 | 0.0353 | 2.79 |
| I a | 0.4346 | 0.0029 | 0.7738 | 0.0267 | 0.0300 | 0.0512 | 0.0359 | 2.84 |
| I a | 0.6234 | 0.3330 | 0.0975 | 0.0268 | 0.0292 | 0.0391 | 0.0317 | 2.50 |
| I a | 0.3658 | 0.6626 | 0.8964 | 0.0269 | 0.0294 | 0.0315 | 0.0293 | 2.31 |
| I a | 0.2709 | 0.3323 | 0.9673 | 0.0214 | 0.0270 | 0.0354 | 0.0279 | 2.21 |
| I a | 0.7243 | 0.6587 | 0.0218 | 0.0218 | 0.0284 | 0.0370 | 0.0291 | 2.29 |
| I a | 0.7963 | 0.9817 | 0.9290 | 0.0213 | 0.0248 | 0.0605 | 0.0355 | 2.80 |
| I a | 0.1739 | 0.0034 | 0.0412 | 0.0204 | 0.0272 | 0.0361 | 0.0279 | 2.20 |
| I a | 0.2221 | 0.6541 | 0.5431 | 0.0258 | 0.0295 | 0.0419 | 0.0324 | 2.56 |
| I a | 0.1025 | 0.6726 | 0.1171 | 0.0258 | 0.0292 | 0.0439 | 0.0330 | 2.60 |
| I a | 0.2895 | 0.0040 | 0.4280 | 0.0264 | 0.0286 | 0.0299 | 0.0283 | 2.24 |
| I a | 0.0405 | 0.3300 | 0.2270 | 0.0249 | 0.0284 | 0.0312 | 0.0282 | 2.22 |
| I a | 0.9355 | 0.9940 | 0.2972 | 0.0210 | 0.0274 | 0.0383 | 0.0289 | 2.28 |
| I a | 0.3913 | 0.3268 | 0.3563 | 0.0218 | 0.0266 | 0.0341 | 0.0275 | 2.17 |
| I a | 0.4874 | 0.6557 | 0.2766 | 0.0217 | 0.0256 | 0.0301 | 0.0258 | 2.04 |
| I a | 0.8354 | 0.6746 | 0.3813 | 0.0214 | 0.0257 | 0.0303 | 0.0258 | 2.04 |
| I a | 0.8956 | 0.3190 | 0.8799 | 0.0273 | 0.0278 | 0.0450 | 0.0334 | 2.64 |
| I a | 0.7655 | 0.3486 | 0.4636 | 0.0223 | 0.0285 | 0.0553 | 0.0353 | 2.79 |
| I a | 0.9566 | 0.6733 | 0.7653 | 0.0259 | 0.0287 | 0.0311 | 0.0286 | 2.26 |
| I a | 0.7007 | 0.9950 | 0.5559 | 0.0263 | 0.0298 | 0.0341 | 0.0301 | 2.37 |
| I a | 0.5923 | 0.6639 | 0.6326 | 0.0219 | 0.0281 | 0.0335 | 0.0278 | 2.20 |
| I a | 0.0583 | 0.9941 | 0.6897 | 0.0213 | 0.0302 | 0.0360 | 0.0292 | 2.30 |
| I a | 0.1511 | 0.3201 | 0.6100 | 0.0208 | 0.0254 | 0.0329 | 0.0264 | 2.08 |
| I a | 0.5031 | 0.3395 | 0.7177 | 0.0211 | 0.0264 | 0.0298 | 0.0258 | 2.03 |

| T (K) | Mean U of Na | Mean U of Cu | Mean U of Zn | Mean U of Ag | Mean U of I |
| --- | --- | --- | --- | --- | --- |
| 0 | 0.0067 | 0.0038 | 0.0030 | 0.0035 | 0.0024 |
| 100 | 0.0160 | 0.0131 | 0.0104 | 0.0168 | 0.0103 |
| 200 | 0.0296 | 0.0253 | 0.0200 | 0.0331 | 0.0201 |
| 300 | 0.0437 | 0.0377 | 0.0298 | 0.0494 | 0.0300 |
| 400 | 0.0579 | 0.0501 | 0.0396 | 0.0658 | 0.0399 |
| 600 | 0.0864 | 0.0750 | 0.0593 | 0.0987 | 0.0598 |
| 900 | 0.1294 | 0.1124 | 0.0888 | 0.1479 | 0.0896 |

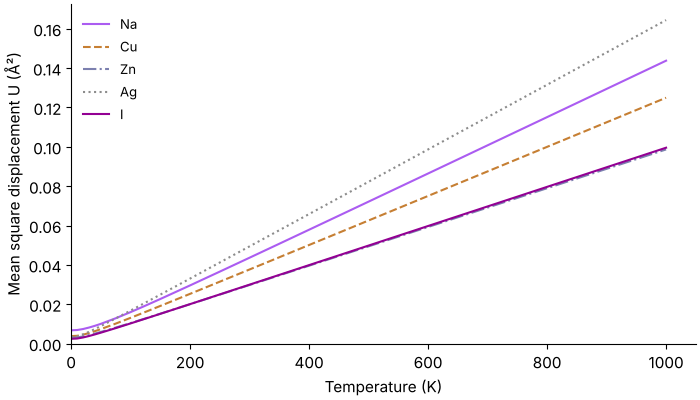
The harmonic mean square displacement along one direction in S1238, averaged over directions and over each element's atoms. What remains at 0 K is zero-point motion.

#### The strongest X-ray line, worked through

For 0 3 0, d = 3.5488 Å, so 2θ = 25.07° and sin θ/λ = 0.1409 per Å. Each element's sum is over its atoms in the calculated cell of 42, and holds their phases and thermal factors.

| Element | f (electrons) | Sum, real part | Imaginary part |
| --- | --- | --- | --- |
| Na | 9.15 | −0.940 | 0.015 |
| Cu | 25.69 | 0.669 | −0.050 |
| Zn | 26.45 | 0.733 | −0.005 |
| Ag | 41.69 | 1.183 | −0.777 |
| I | 46.34 | 22.604 | −1.290 |

Adding f times each sum gives |F| = 1128.6 electrons. The line's strength is |F|² times the number of equivalent reflections, 2, times the Lorentz and polarisation factor (1 + cos²2θ)/(sin²θ·cos θ) = 39.6. Neutrons have the same form without the factor 1 + cos²2θ.

#### Lines

From 2θ = 3.1° to 70°, 213 distinct reflections reach 1% of the strongest for X-rays or for neutrons. These are the 150 strongest. Reflections that overlap are listed apart.

| h k l | d (Å) | 2θ (°) | Equivalents | X-ray F (electrons) | X-ray strength (strongest = 100) | Neutron F (fm) | Neutron strength (strongest = 100) |
| --- | --- | --- | --- | --- | --- | --- | --- |
| 1 −1 0 | 8.5842 | 10.30 | 2 | 64.6 | 2.0 | 31.2 | 30.6 |
| 1 1 −1 | 7.2435 | 12.21 | 2 | 93.9 | 3.0 | 20.5 | 9.4 |
| 1 0 1 | 7.1939 | 12.29 | 2 | 326.5 | 36.3 | 67.3 | 100.0 |
| 0 1 1 | 6.4270 | 13.77 | 2 | 124.3 | 4.2 | 2.5 | 0.1 |
| 0 1 −2 | 5.7263 | 15.46 | 2 | 141.7 | 4.3 | 33.0 | 15.3 |
| 0 2 −1 | 5.7036 | 15.52 | 2 | 101.6 | 2.2 | 34.4 | 16.6 |
| 2 0 −1 | 5.3824 | 16.46 | 2 | 189.9 | 6.8 | 22.6 | 6.3 |
| 2 −1 1 | 4.9042 | 18.07 | 2 | 150.9 | 3.5 | 48.9 | 24.8 |
| 1 2 0 | 4.5054 | 19.69 | 2 | 157.1 | 3.2 | 34.7 | 10.5 |
| 1 −2 2 | 4.4341 | 20.01 | 2 | 71.4 | 0.6 | 29.7 | 7.5 |
| 2 −2 0 | 4.2921 | 20.68 | 2 | 157.8 | 2.9 | 35.8 | 10.2 |
| −1 2 1 | 4.2169 | 21.05 | 2 | 178.6 | 3.6 | 35.3 | 9.6 |
| 1 −3 1 | 3.7915 | 23.44 | 2 | 286.2 | 7.4 | 72.3 | 32.6 |
| 3 0 0 | 3.7686 | 23.59 | 2 | 135.8 | 1.6 | 31.9 | 6.3 |
| −2 1 2 | 3.7479 | 23.72 | 2 | 256.4 | 5.8 | 70.2 | 30.0 |
| 1 1 2 | 3.6887 | 24.11 | 2 | 110.0 | 1.0 | 22.3 | 2.9 |
| 2 2 −2 | 3.6218 | 24.56 | 2 | 470.1 | 18.1 | 77.6 | 34.3 |
| −3 1 1 | 3.6010 | 24.70 | 2 | 1070.1 | 92.7 | 127.8 | 92.1 |
| 2 0 2 | 3.5969 | 24.73 | 2 | 1036.4 | 86.8 | 114.1 | 73.3 |
| 0 0 3 | 3.5652 | 24.96 | 2 | 70.9 | 0.4 | 21.6 | 2.6 |
| 0 3 0 | 3.5488 | 25.07 | 2 | 1128.6 | 100.0 | 132.8 | 96.7 |
| 1 2 −3 | 3.5402 | 25.13 | 2 | 850.2 | 56.5 | 80.4 | 35.3 |
| 1 −1 3 | 3.5228 | 25.26 | 2 | 290.2 | 6.5 | 49.8 | 13.4 |
| 1 3 −2 | 3.4094 | 26.12 | 2 | 85.6 | 0.5 | 28.7 | 4.2 |
| 2 1 −3 | 3.3623 | 26.49 | 2 | 148.9 | 1.6 | 35.3 | 6.2 |
| 3 1 −2 | 3.2689 | 27.26 | 2 | 262.9 | 4.5 | 33.3 | 5.2 |
| 0 3 −3 | 3.1901 | 27.95 | 2 | 380.2 | 9.0 | 51.7 | 11.9 |
| 2 −3 2 | 3.1884 | 27.96 | 2 | 507.5 | 16.1 | 16.4 | 1.2 |
| −1 1 3 | 3.1023 | 28.75 | 2 | 545.3 | 17.5 | 20.9 | 1.8 |
| 3 2 −1 | 2.9971 | 29.79 | 2 | 545.3 | 16.2 | 24.5 | 2.4 |
| 3 1 1 | 2.9865 | 29.89 | 2 | 183.6 | 1.8 | 30.2 | 3.6 |
| 2 3 −1 | 2.9823 | 29.94 | 2 | 30.5 | 0.1 | 23.2 | 2.1 |
| 4 −1 0 | 2.8666 | 31.18 | 2 | 239.7 | 2.8 | 50.7 | 9.3 |
| 0 2 −4 | 2.8631 | 31.21 | 2 | 670.5 | 22.1 | 118.9 | 51.1 |
| 1 3 1 | 2.7963 | 31.98 | 2 | 205.7 | 2.0 | 49.1 | 8.3 |
| −3 2 2 | 2.7498 | 32.54 | 2 | 197.2 | 1.8 | 51.8 | 9.0 |
| 1 4 −1 | 2.6661 | 33.59 | 2 | 168.3 | 1.2 | 32.2 | 3.3 |
| 1 −4 3 | 2.6363 | 33.98 | 2 | 232.3 | 2.2 | 35.9 | 4.0 |
| −4 2 1 | 2.6094 | 34.34 | 2 | 390.3 | 6.1 | 71.1 | 15.3 |
| −1 3 2 | 2.6054 | 34.39 | 2 | 110.9 | 0.5 | 36.9 | 4.1 |
| 2 0 −4 | 2.5899 | 34.61 | 2 | 214.8 | 1.8 | 38.9 | 4.5 |
| 1 0 4 | 2.5101 | 35.74 | 2 | 113.8 | 0.5 | 37.9 | 4.0 |
| 3 −3 3 | 2.4557 | 36.56 | 2 | 394.0 | 5.4 | 78.2 | 16.5 |
| 2 −1 4 | 2.4303 | 36.96 | 2 | 185.8 | 1.2 | 36.4 | 3.5 |
| 3 3 −3 | 2.4145 | 37.21 | 2 | 179.2 | 1.1 | 38.3 | 3.8 |
| 3 0 3 | 2.3980 | 37.47 | 2 | 190.8 | 1.2 | 54.1 | 7.6 |
| 0 1 4 | 2.3886 | 37.63 | 2 | 424.7 | 5.9 | 82.0 | 17.2 |
| 0 4 1 | 2.3804 | 37.76 | 2 | 143.0 | 0.7 | 41.8 | 4.4 |
| 3 2 −4 | 2.3719 | 37.90 | 2 | 113.8 | 0.4 | 34.2 | 3.0 |
| 4 2 0 | 2.3245 | 38.71 | 2 | 223.7 | 1.5 | 68.8 | 11.5 |
| 1 −5 2 | 2.3123 | 38.92 | 2 | 217.7 | 1.4 | 37.5 | 3.4 |
| 5 0 −1 | 2.2909 | 39.30 | 2 | 142.2 | 0.6 | 33.5 | 2.7 |
| 2 4 0 | 2.2527 | 39.99 | 2 | 141.5 | 0.6 | 33.9 | 2.6 |
| −3 4 1 | 2.2265 | 40.48 | 2 | 1210.6 | 40.9 | 200.3 | 90.1 |
| 3 2 2 | 2.2236 | 40.54 | 2 | 134.4 | 0.5 | 39.3 | 3.5 |
| 1 −2 5 | 2.2204 | 40.60 | 2 | 1114.8 | 34.4 | 187.6 | 78.6 |
| 2 2 −5 | 2.2174 | 40.66 | 2 | 179.1 | 0.9 | 41.3 | 3.8 |
| 2 −4 4 | 2.2170 | 40.66 | 2 | 243.1 | 1.6 | 44.2 | 4.4 |
| 5 −1 1 | 2.2091 | 40.82 | 2 | 1146.4 | 36.0 | 189.3 | 79.3 |
| 3 −2 4 | 2.1977 | 41.04 | 2 | 223.9 | 1.4 | 33.3 | 2.4 |
| 1 0 −5 | 2.1690 | 41.60 | 2 | 180.3 | 0.9 | 37.1 | 2.9 |
| 1 5 −3 | 2.1593 | 41.80 | 2 | 1118.6 | 32.5 | 188.0 | 75.0 |
| 4 3 −2 | 2.1591 | 41.80 | 2 | 171.9 | 0.8 | 39.6 | 3.3 |
| 2 3 2 | 2.1566 | 41.86 | 2 | 1196.1 | 37.0 | 199.9 | 84.5 |
| 4 1 −4 | 2.1544 | 41.90 | 2 | 1134.8 | 33.2 | 188.4 | 74.9 |
| 4 −4 0 | 2.1461 | 42.07 | 2 | 184.3 | 0.9 | 51.9 | 5.6 |
| 5 1 0 | 2.1330 | 42.34 | 2 | 178.0 | 0.8 | 52.6 | 5.7 |
| −2 4 2 | 2.1084 | 42.86 | 2 | 231.3 | 1.3 | 56.6 | 6.5 |
| 5 1 −3 | 2.0535 | 44.06 | 2 | 554.8 | 7.1 | 111.0 | 23.8 |
| 2 −3 5 | 2.0469 | 44.21 | 2 | 363.3 | 3.0 | 75.6 | 11.0 |
| 2 5 −2 | 2.0409 | 44.35 | 2 | 580.9 | 7.7 | 115.9 | 25.6 |
| 4 −4 3 | 2.0034 | 45.23 | 2 | 203.2 | 0.9 | 54.5 | 5.5 |
| 5 −4 1 | 1.9203 | 47.30 | 2 | 724.3 | 10.3 | 94.5 | 15.3 |
| 4 −3 4 | 1.9177 | 47.37 | 2 | 560.4 | 6.2 | 71.7 | 8.8 |
| 4 −5 2 | 1.9076 | 47.63 | 2 | 193.0 | 0.7 | 41.7 | 2.9 |
| 0 6 −3 | 1.9012 | 47.80 | 2 | 294.8 | 1.7 | 64.4 | 7.0 |
| −5 2 3 | 1.8990 | 47.86 | 2 | 349.7 | 2.3 | 66.2 | 7.4 |
| 2 0 5 | 1.8986 | 47.87 | 2 | 323.4 | 2.0 | 56.0 | 5.2 |
| 2 −6 2 | 1.8958 | 47.95 | 2 | 548.5 | 5.7 | 63.1 | 6.6 |
| 1 −6 1 | 1.8945 | 47.98 | 2 | 304.0 | 1.8 | 63.9 | 6.8 |
| 1 −5 5 | 1.8925 | 48.04 | 2 | 796.3 | 12.0 | 124.0 | 25.6 |
| 6 0 0 | 1.8843 | 48.26 | 2 | 195.7 | 0.7 | 46.1 | 3.5 |
| −4 2 4 | 1.8740 | 48.54 | 2 | 649.2 | 7.8 | 73.7 | 8.9 |
| 1 1 5 | 1.8723 | 48.59 | 2 | 657.3 | 8.0 | 83.4 | 11.4 |
| −1 4 3 | 1.8672 | 48.73 | 2 | 739.6 | 10.0 | 100.6 | 16.5 |
| 2 1 −6 | 1.8634 | 48.83 | 2 | 811.3 | 12.0 | 128.4 | 26.7 |
| 6 −2 1 | 1.8505 | 49.20 | 2 | 256.4 | 1.2 | 55.3 | 4.9 |
| 3 4 −5 | 1.8483 | 49.26 | 2 | 19.5 | 0.0 | 45.9 | 3.4 |
| 5 2 1 | 1.8335 | 49.68 | 2 | 772.2 | 10.5 | 118.5 | 22.1 |
| 6 1 −2 | 1.8334 | 49.69 | 2 | 574.7 | 5.8 | 59.2 | 5.5 |
| 1 −6 4 | 1.8307 | 49.77 | 2 | 153.3 | 0.4 | 44.8 | 3.2 |
| 3 5 −1 | 1.8127 | 50.30 | 2 | 574.6 | 5.6 | 59.8 | 5.5 |
| 4 4 −4 | 1.8109 | 50.35 | 2 | 840.3 | 12.0 | 139.3 | 29.9 |
| 4 3 −5 | 1.8102 | 50.37 | 2 | 165.2 | 0.5 | 48.1 | 3.6 |
| −6 2 2 | 1.8005 | 50.66 | 2 | 375.5 | 2.4 | 20.7 | 0.7 |
| 4 0 4 | 1.7985 | 50.72 | 2 | 372.8 | 2.3 | 19.8 | 0.6 |
| −4 5 1 | 1.7813 | 51.25 | 2 | 213.7 | 0.7 | 50.8 | 3.9 |
| 3 −6 3 | 1.7774 | 51.37 | 2 | 492.9 | 4.0 | 100.3 | 15.0 |
| 0 6 0 | 1.7744 | 51.46 | 2 | 428.2 | 3.0 | 24.0 | 0.9 |
| 5 3 −4 | 1.7512 | 52.19 | 2 | 220.9 | 0.8 | 58.5 | 5.0 |
| 6 −1 2 | 1.7493 | 52.25 | 2 | 172.4 | 0.5 | 52.4 | 4.0 |
| −3 2 5 | 1.7385 | 52.60 | 2 | 458.6 | 3.2 | 98.0 | 13.8 |
| 3 0 −6 | 1.7266 | 52.99 | 2 | 191.5 | 0.6 | 48.8 | 3.4 |
| 4 2 3 | 1.7233 | 53.10 | 2 | 97.2 | 0.1 | 44.3 | 2.8 |
| 5 −5 0 | 1.7168 | 53.32 | 2 | 109.2 | 0.2 | 46.0 | 3.0 |
| 3 3 3 | 1.7130 | 53.45 | 2 | 191.3 | 0.5 | 56.6 | 4.5 |
| 6 1 1 | 1.7128 | 53.45 | 2 | 332.7 | 1.6 | 72.5 | 7.3 |
| −1 1 6 | 1.6865 | 54.35 | 2 | 165.6 | 0.4 | 45.6 | 2.8 |
| 5 −5 3 | 1.6675 | 55.02 | 2 | 193.5 | 0.5 | 43.5 | 2.5 |
| 6 −4 2 | 1.6577 | 55.38 | 2 | 150.7 | 0.3 | 45.1 | 2.7 |
| 5 −4 4 | 1.6576 | 55.38 | 2 | 460.3 | 2.9 | 82.3 | 8.9 |
| 3 −3 6 | 1.6510 | 55.62 | 2 | 101.0 | 0.1 | 41.8 | 2.3 |
| −7 2 1 | 1.6258 | 56.56 | 2 | 138.9 | 0.3 | 52.5 | 3.5 |
| −2 5 3 | 1.6160 | 56.93 | 2 | 225.5 | 0.7 | 47.1 | 2.8 |
| 1 4 −7 | 1.6133 | 57.04 | 2 | 365.5 | 1.7 | 62.9 | 5.0 |
| 0 4 4 | 1.6067 | 57.29 | 2 | 108.7 | 0.2 | 44.2 | 2.4 |
| 2 −7 1 | 1.6048 | 57.37 | 2 | 147.1 | 0.3 | 42.8 | 2.3 |
| 0 6 −6 | 1.5950 | 57.75 | 2 | 227.8 | 0.6 | 43.7 | 2.4 |
| 4 −6 4 | 1.5942 | 57.79 | 2 | 757.9 | 7.2 | 146.7 | 26.5 |
| 1 6 1 | 1.5906 | 57.93 | 2 | 160.3 | 0.3 | 58.5 | 4.2 |
| 7 1 −1 | 1.5881 | 58.03 | 2 | 252.8 | 0.8 | 47.8 | 2.8 |
| 3 −7 2 | 1.5879 | 58.04 | 2 | 402.1 | 2.0 | 70.0 | 6.0 |
| 4 5 0 | 1.5670 | 58.89 | 2 | 238.9 | 0.7 | 48.2 | 2.8 |
| −2 2 6 | 1.5511 | 59.55 | 2 | 862.0 | 8.7 | 165.3 | 32.2 |
| 5 −3 5 | 1.5492 | 59.63 | 2 | 374.5 | 1.6 | 79.8 | 7.5 |
| 2 0 −7 | 1.5412 | 59.97 | 2 | 152.3 | 0.3 | 44.1 | 2.3 |
| 2 1 6 | 1.5181 | 60.98 | 2 | 364.7 | 1.5 | 81.3 | 7.5 |
| 6 4 −2 | 1.4985 | 61.87 | 2 | 790.8 | 6.7 | 149.2 | 24.8 |
| 4 −7 0 | 1.4565 | 63.86 | 2 | 142.5 | 0.2 | 49.3 | 2.6 |
| 3 5 −7 | 1.4511 | 64.13 | 2 | 249.1 | 0.6 | 52.0 | 2.9 |
| −5 5 3 | 1.4491 | 64.23 | 2 | 99.1 | 0.1 | 44.8 | 2.1 |
| −6 5 2 | 1.4460 | 64.38 | 2 | 526.7 | 2.7 | 85.5 | 7.7 |
| 3 −2 7 | 1.4427 | 64.54 | 2 | 535.1 | 2.8 | 89.1 | 8.3 |
| 5 0 5 | 1.4388 | 64.74 | 2 | 250.3 | 0.6 | 63.9 | 4.2 |
| −3 7 1 | 1.4357 | 64.89 | 2 | 623.0 | 3.7 | 97.2 | 9.8 |
| 8 −2 0 | 1.4333 | 65.02 | 2 | 505.2 | 2.4 | 86.9 | 7.8 |
| 7 −1 3 | 1.4325 | 65.06 | 2 | 473.2 | 2.1 | 64.6 | 4.3 |
| 4 3 4 | 1.4069 | 66.39 | 2 | 518.7 | 2.5 | 72.5 | 5.3 |
| 7 0 −5 | 1.4067 | 66.40 | 2 | 602.1 | 3.3 | 111.9 | 12.6 |
| 1 8 −3 | 1.4031 | 66.60 | 2 | 649.0 | 3.8 | 119.2 | 14.2 |
| 2 6 2 | 1.3982 | 66.86 | 2 | 646.0 | 3.8 | 109.1 | 11.8 |
| 3 7 −5 | 1.3977 | 66.89 | 2 | 300.9 | 0.8 | 49.8 | 2.5 |
| 6 3 −6 | 1.3973 | 66.91 | 2 | 317.2 | 0.9 | 50.9 | 2.6 |
| −8 3 1 | 1.3963 | 66.96 | 2 | 154.7 | 0.2 | 49.1 | 2.4 |
| 1 −5 8 | 1.3753 | 68.13 | 2 | 373.5 | 1.2 | 59.0 | 3.4 |
| 5 −7 4 | 1.3746 | 68.16 | 2 | 366.9 | 1.2 | 80.9 | 6.4 |
| 2 −3 8 | 1.3655 | 68.68 | 2 | 236.3 | 0.5 | 50.5 | 2.4 |
| 6 −1 5 | 1.3607 | 68.96 | 2 | 157.6 | 0.2 | 50.4 | 2.4 |
| 1 7 −7 | 1.3545 | 69.32 | 2 | 534.4 | 2.4 | 120.4 | 13.7 |
| 4 3 −8 | 1.3445 | 69.91 | 2 | 528.0 | 2.3 | 118.9 | 13.3 |

### Limits

As a test, six supercells were drawn from the harmonic phonons' own distribution of displacements, with zero-point motion. This is the rms force that the harmonic constants miss in them, as a share of the whole, at the first of 100, 300 and 600 K where it passes 40%. A large share need not shift an element's mean frequency much.

| T (K) | All atoms of S1238 | Na | Cu | Zn | Ag | I |
| --- | --- | --- | --- | --- | --- | --- |
| 100 | 26% | 41% | 36% | 20% | 31% | 23% |
| 600 | 60% | 53% | 79% | 44% | 68% | 52% |

Texture, absorption, anomalous scattering and diffuse scattering are left out. In S1238 60% of the rms force at 600 K isn't harmonic, so its values at that temperature and above are rough. For Na in S1238 41% of the rms force isn't harmonic at 100 K, so that element's motion is rough from there. No separate long-range electric term is added to the phonons, so the splitting of longitudinal from transverse optical modes is missing at Γ and rough near it.
